# Simulated properties of CsRbAgBrF2, polymorph S191

The nominal charges in CsRbAgBrF2 are Cs +1, Rb +1, Ag +1, Br -1 and F -1. A structure search gave the polymorphs and their orderings their names. “The learned potential” is the interatomic potential of that search. These logs supplement a report on the compound, whose other calculations supply the inputs that aren't derived here.

S191, an ordered state, as relaxed in r²SCAN+rVV10 with no U, in fractional coordinates:
Pm; a 6.895, b 4.219, c 10.346, α 90.0, β 93.9, γ 90.0
Cs 1b 0.706 0.500 0.227
Cs 1a 0.749 0.000 0.572
Rb 1a 0.298 0.000 0.759
Rb 1b 0.233 0.500 0.440
Ag 1a 0.194 0.000 0.177
Ag 1b 0.895 0.500 0.858
Br 1a 0.720 0.000 0.946
Br 1b 0.236 0.500 0.028
F 1b 0.493 0.500 0.644
F 1a 0.455 0.000 0.341
F 1a 0.985 0.000 0.340
F 1b 0.036 0.500 0.667
Cs has 7 or 8 Br/F at 2.88–4.31 Å; Rb has 6 or 7 Br/F at 2.67–3.54 Å; Ag has 4 Br/F at 2.26–2.84 Å.
By those neighbours, the Cs polyhedra share corners, edges and faces with one another and form a three-dimensional network; the Rb polyhedra share edges and faces with one another and form chains; the Ag polyhedra share corners with one another and form chains. All the bonds between cations and anions together form a three-dimensional network.

A calculation below may use another cell or other axes, or relax the structure again.

## Thermal expansion and heat capacity of polymorph S191

The phonons here are calculated in the learned interatomic potential that was used for the structure search.

A harmonic crystal doesn't expand. A real one does because its frequencies change with strain, so that straining it can lower the phonons' free energy at the cost of some elastic energy. Two routes are taken. The first expands to first order about the static structure, which gives every direction. The second finds the least of the free energy over several volumes, which also gives the bulk modulus against temperature, but it keeps the static shape of the cell at each volume. Neither includes the change of frequency that the phonons' own amplitudes bring.

### Polymorph S191

The structure (Pm, 12 atoms) was taken from DFT and relaxed again in the learned potential, since phonons need a structure at rest in the forces that are used. Its volume went from 25.018 to 25.018 Å³ per atom, a change of 0.0%, and the furthest that an atom moved within the cell was 0.104 Å. The conventional cell is then a = 6.955, b = 4.176 and c = 10.357 Å, with α = 90.0°, β = 93.5° and γ = 90.0°.

The force constants come from moving each of the 12 atoms of the primitive cell by ±0.02 Å along three axes, in a supercell of 216 atoms whose shortest repeat is 18.3 Å. On a mesh of 18×10×8 wave vectors, which avoids Γ, the frequencies reach 9.07 THz and average 3.43 THz. As interpolated, the lowest is imaginary, at 0.04i THz, and the 0.02% of the modes that are imaginary or under 0.1 THz are left out of every sum.

The softest interpolated modes were calculated again in supercells that hold their wave vectors, which are given in the conventional cell's reciprocal axes.

| q | Atoms in the supercell | Lowest mode as interpolated (THz) | Calculated directly (THz) |
| --- | --- | --- | --- |
| (−1/23, 2/23, 4/23) | 276 | 0.10i | 0.33 |

The mesh's modes are spread as follows, per atom of the crystal. Each mode is divided among the elements by their shares of its kinetic energy.

| Frequency (THz) | All | F | Br | Rb | Ag | Cs |
| --- | --- | --- | --- | --- | --- | --- |
| 0.00 to 0.30 | 0.0035 | 0.0003 | 0.0006 | 0.0006 | 0.0009 | 0.0010 |
| 0.30 to 0.60 | 0.0253 | 0.0018 | 0.0050 | 0.0040 | 0.0078 | 0.0068 |
| 0.60 to 0.91 | 0.1471 | 0.0049 | 0.0375 | 0.0130 | 0.0678 | 0.0240 |
| 0.91 to 1.21 | 0.1988 | 0.0071 | 0.0449 | 0.0180 | 0.1007 | 0.0281 |
| 1.21 to 1.51 | 0.2132 | 0.0111 | 0.0382 | 0.0254 | 0.0829 | 0.0556 |
| 1.51 to 1.81 | 0.2564 | 0.0102 | 0.0232 | 0.0365 | 0.0440 | 0.1424 |
| 1.81 to 2.12 | 0.1994 | 0.0093 | 0.0126 | 0.0631 | 0.0203 | 0.0941 |
| 2.12 to 2.42 | 0.1697 | 0.0085 | 0.0151 | 0.0795 | 0.0114 | 0.0552 |
| 2.42 to 2.72 | 0.1616 | 0.0062 | 0.0257 | 0.0751 | 0.0086 | 0.0460 |
| 2.72 to 3.02 | 0.1693 | 0.0084 | 0.0403 | 0.0868 | 0.0133 | 0.0206 |
| 3.02 to 3.33 | 0.1216 | 0.0050 | 0.0347 | 0.0565 | 0.0168 | 0.0086 |
| 3.33 to 3.63 | 0.0005 | 0.0000 | 0.0002 | 0.0002 | 0.0001 | 0.0000 |
| 3.63 to 3.93 | 0.0998 | 0.0513 | 0.0257 | 0.0036 | 0.0169 | 0.0022 |
| 3.93 to 4.23 | 0.2281 | 0.1305 | 0.0522 | 0.0059 | 0.0359 | 0.0036 |
| 4.23 to 4.54 | 0.1545 | 0.0941 | 0.0343 | 0.0046 | 0.0186 | 0.0030 |
| 4.54 to 4.84 | 0.1449 | 0.0772 | 0.0417 | 0.0047 | 0.0196 | 0.0017 |
| 4.84 to 5.14 | 0.1339 | 0.0727 | 0.0403 | 0.0074 | 0.0118 | 0.0018 |
| 5.14 to 5.44 | 0.0826 | 0.0518 | 0.0218 | 0.0023 | 0.0056 | 0.0012 |
| 5.44 to 5.74 | 0.0547 | 0.0494 | 0.0014 | 0.0024 | 0.0009 | 0.0006 |
| 5.74 to 6.05 | 0.0976 | 0.0877 | 0.0021 | 0.0045 | 0.0024 | 0.0008 |
| 6.05 to 6.35 | 0.0736 | 0.0678 | 0.0009 | 0.0026 | 0.0015 | 0.0008 |
| 6.35 to 6.65 | 0.0509 | 0.0476 | 0.0005 | 0.0010 | 0.0010 | 0.0008 |
| 6.65 to 6.95 | 0.0275 | 0.0255 | 0.0003 | 0.0008 | 0.0006 | 0.0004 |
| 6.95 to 7.26 | 0.0111 | 0.0101 | 0.0001 | 0.0005 | 0.0003 | 0.0001 |
| 7.26 to 7.56 | 0.0059 | 0.0053 | 0.0001 | 0.0003 | 0.0001 | 0.0001 |
| 7.56 to 7.86 | 0.0014 | 0.0013 | 0.0000 | 0.0001 | 0.0000 | 0.0000 |
| 7.86 to 8.16 | 0.0125 | 0.0117 | 0.0000 | 0.0000 | 0.0008 | 0.0000 |
| 8.16 to 8.47 | 0.0484 | 0.0452 | 0.0001 | 0.0001 | 0.0029 | 0.0001 |
| 8.47 to 8.77 | 0.0706 | 0.0655 | 0.0002 | 0.0003 | 0.0044 | 0.0001 |
| 8.77 to 9.07 | 0.0352 | 0.0324 | 0.0001 | 0.0002 | 0.0023 | 0.0001 |

#### Heat capacity and entropy

With x = hν/kT, a mode adds k·x²eˣ/(eˣ − 1)² to the heat capacity, k[x/(eˣ − 1) − ln(1 − e⁻ˣ)] to the entropy, and hν/2 + kT ln(1 − e⁻ˣ) to the free energy. These are averaged over the mesh, and given per atom. The mean square frequency is 16.07 THz², which corresponds to a Debye temperature of (h/k)·√(5⟨ν²⟩/3) = 248 K.

| T (K) | Free energy (meV) | Energy (meV) | Entropy (k) | Cv (k) | Cv (J/(g K)) |
| --- | --- | --- | --- | --- | --- |
| 0 | 21.28 | 21.28 | 0.0000 | 0.0000 | 0.0000 |
| 30 | 20.83 | 22.20 | 0.5322 | 0.9072 | 0.1019 |
| 40 | 20.23 | 23.13 | 0.8401 | 1.2407 | 0.1394 |
| 50 | 19.38 | 24.33 | 1.1482 | 1.5228 | 0.1710 |
| 75 | 16.11 | 28.20 | 1.8704 | 2.0322 | 0.2283 |
| 100 | 11.39 | 32.94 | 2.5010 | 2.3405 | 0.2629 |
| 125 | 5.40 | 38.20 | 3.0453 | 2.5304 | 0.2842 |
| 150 | −1.68 | 43.79 | 3.5181 | 2.6521 | 0.2979 |
| 200 | −18.60 | 55.55 | 4.3024 | 2.7901 | 0.3134 |
| 250 | −38.54 | 67.74 | 4.9334 | 2.8608 | 0.3213 |
| 300 | −60.96 | 80.16 | 5.4589 | 2.9013 | 0.3259 |
| 350 | −85.47 | 92.72 | 5.9081 | 2.9265 | 0.3287 |
| 400 | −111.79 | 105.37 | 6.3001 | 2.9432 | 0.3306 |
| 450 | −139.70 | 118.08 | 6.6474 | 2.9548 | 0.3319 |
| 500 | −169.02 | 130.83 | 6.9592 | 2.9631 | 0.3328 |
| 600 | −231.39 | 156.41 | 7.5005 | 2.9741 | 0.3341 |
| 700 | −298.06 | 182.07 | 7.9595 | 2.9808 | 0.3348 |
| 800 | −368.40 | 207.78 | 8.3579 | 2.9852 | 0.3353 |
| 900 | −441.97 | 233.52 | 8.7096 | 2.9882 | 0.3356 |
| 1000 | −518.40 | 259.28 | 9.0246 | 2.9903 | 0.3359 |

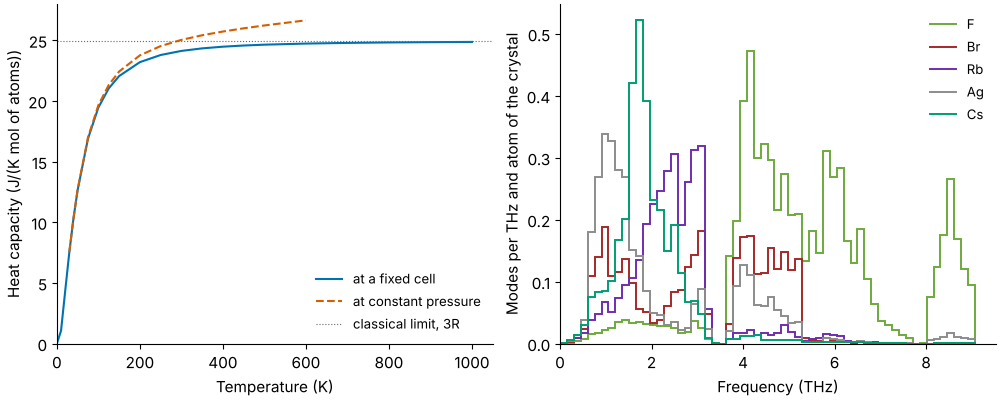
The lattice's heat capacity in S191 (left), and the density of the phonons from which it comes, divided among the elements by their shares of each mode's kinetic energy (right). The curve at constant pressure ends before the strain from warming passes 1.7% in the mean or 3% in one direction.

#### Stiffness

The cell was strained by ±0.6% in each of the six Voigt directions, with shears as engineering strains, and its atoms were relaxed each time. x, y and z are the Cartesian axes in which the conventional cell's unit vectors are a = (−1.000, 0.000, −0.001), b = (0.000, 1.000, 0.000), c = (0.063, 0.000, −0.998). Stresses are in GPa, and positive in tension.

| Strain | xx | yy | zz | yz | xz | xy | Energy (meV/atom) | Largest shift (Å) |
| --- | --- | --- | --- | --- | --- | --- | --- | --- |
| +xx | 0.202 | 0.125 | 0.096 | 0.000 | −0.001 | 0.000 | 0.095 | 0.020 |
| −xx | −0.201 | −0.131 | −0.102 | 0.000 | 0.004 | 0.000 | 0.095 | 0.023 |
| +yy | 0.124 | 0.254 | 0.132 | 0.000 | −0.014 | 0.000 | 0.120 | 0.013 |
| −yy | −0.131 | −0.260 | −0.137 | 0.000 | 0.017 | 0.000 | 0.121 | 0.013 |
| +zz | 0.097 | 0.132 | 0.203 | 0.000 | −0.015 | 0.000 | 0.095 | 0.016 |
| −zz | −0.101 | −0.137 | −0.207 | 0.000 | 0.018 | 0.000 | 0.096 | 0.016 |
| +yz | 0.000 | 0.000 | −0.001 | 0.078 | 0.001 | −0.012 | 0.036 | 0.006 |
| −yz | 0.000 | 0.000 | −0.001 | −0.078 | 0.001 | 0.012 | 0.037 | 0.006 |
| +xz | −0.002 | −0.015 | −0.017 | 0.000 | 0.042 | 0.000 | 0.020 | 0.015 |
| −xz | 0.004 | 0.016 | 0.017 | 0.000 | −0.040 | 0.000 | 0.018 | 0.015 |
| +xy | −0.001 | −0.001 | −0.001 | −0.012 | 0.001 | 0.062 | 0.029 | 0.007 |
| −xy | −0.001 | −0.001 | −0.001 | 0.012 | 0.001 | −0.062 | 0.029 | 0.007 |

Each column of the stiffness is the difference between two such stresses over 0.012. So C₁₁ = (0.202 − (−0.201))/0.012 = 33.6 GPa. Making the matrix symmetric and giving it the relaxed structure's symmetry changes no entry by more than 0.1 GPa.

| C (GPa) | xx | yy | zz | yz | xz | xy |
| --- | --- | --- | --- | --- | --- | --- |
| xx | 33.6 | 21.3 | 16.5 | 0.0 | −0.5 | 0.0 |
| yy | 21.3 | 42.8 | 22.5 | 0.0 | −2.6 | 0.0 |
| zz | 16.5 | 22.5 | 34.1 | 0.0 | −2.8 | 0.0 |
| yz | 0.0 | 0.0 | 0.0 | 13.0 | 0.0 | −2.0 |
| xz | −0.5 | −2.6 | −2.8 | 0.0 | 6.8 | 0.0 |
| xy | 0.0 | 0.0 | 0.0 | −2.0 | 0.0 | 10.3 |

Its least eigenvalue is 6.4 GPa, so it resists every strain. Its inverse is the compliance S, and one over the sum of S's upper left nine entries is the static bulk modulus under even pressure, 24.3 GPa.

#### Grüneisen parameters

The force constants were calculated again in each of the twelve strained cells. A mode with eigenvector e and angular frequency ω then has γᵢ = −⟨e|∂D/∂εᵢ|e⟩/(2ω²) = −∂ln ω/∂εᵢ, where D is the dynamical matrix, and its volume parameter is the mean of γ along x, y and z. The optical modes at Γ are these. Each tensor is given the relaxed structure's symmetry, since a supercell can have less. Modes within 0.005 THz share their mean. No separate long-range electric term is added to the phonons, so the splitting of longitudinal from transverse optical modes is missing at Γ and rough near it.

| Mode | THz | Mostly | γ xx | γ yy | γ zz | γ volume |
| --- | --- | --- | --- | --- | --- | --- |
| 4 | 0.85 | Ag 51% | −0.55 | 0.69 | 0.93 | 0.36 |
| 5 | 1.11 | Ag 64% | 2.47 | 0.39 | 0.94 | 1.27 |
| 6 | 1.19 | Ag 43% | 0.33 | 0.41 | 1.18 | 0.64 |
| 7 | 1.26 | Cs 50% | 1.26 | 0.07 | 2.03 | 1.12 |
| 8 | 1.44 | Cs 61% | 1.41 | 0.66 | 1.68 | 1.25 |
| 9 | 1.46 | Ag 32% | 2.04 | 1.30 | 0.89 | 1.41 |
| 10 | 1.60 | Br 33% | 1.03 | 1.31 | 2.45 | 1.60 |
| 11 | 1.72 | Cs 38% | 0.76 | 0.31 | −0.13 | 0.32 |
| 12 | 1.92 | Rb 64% | 2.60 | 4.20 | 2.96 | 3.25 |
| 13 | 2.01 | Rb 72% | 1.39 | 1.87 | 2.29 | 1.85 |
| 14 | 2.09 | Cs 56% | 1.56 | 0.84 | 2.55 | 1.65 |
| 15 | 2.22 | Cs 43% | 1.31 | 2.49 | 2.53 | 2.11 |
| 16 | 2.48 | Rb 44% | 1.18 | 1.49 | 1.54 | 1.40 |
| 17 | 2.66 | Rb 42% | 2.21 | 2.17 | 2.26 | 2.21 |
| 18 | 2.87 | Rb 53% | 0.07 | 2.63 | 1.89 | 1.53 |
| 19 | 3.05 | Rb 38% | −0.39 | 2.06 | 1.48 | 1.05 |
| 20 | 3.18 | Rb 37% | 1.54 | 2.07 | 1.63 | 1.75 |
| 21 | 3.64 | F 82% | 4.34 | 3.93 | 2.13 | 3.47 |
| 22 | 3.78 | F 51% | 3.20 | 2.06 | 2.10 | 2.45 |
| 23 | 3.92 | F 86% | 2.14 | 4.33 | 1.97 | 2.81 |
| 24 | 3.99 | Br 49% | 1.24 | 2.89 | 1.08 | 1.74 |
| 25 | 4.07 | F 73% | 2.00 | 3.06 | 3.00 | 2.68 |
| 26 | 4.17 | Br 51% | 1.23 | 2.14 | 0.50 | 1.29 |
| 27 | 4.24 | F 78% | 2.52 | 4.21 | 1.50 | 2.74 |
| 28 | 4.50 | F 52% | 2.14 | 2.00 | 2.15 | 2.09 |
| 29 | 4.61 | Br 55% | 2.14 | 0.59 | 1.48 | 1.41 |
| 30 | 5.07 | F 91% | 1.86 | 3.96 | 2.39 | 2.74 |
| 31 | 5.62 | F 75% | 0.95 | 1.12 | 0.40 | 0.82 |
| 32 | 6.04 | F 94% | 1.44 | 0.00 | 0.64 | 0.69 |
| 33 | 6.20 | F 95% | 0.98 | 1.62 | 0.83 | 1.14 |
| 34 | 6.65 | F 96% | 1.31 | 2.20 | 0.84 | 1.45 |
| 35 | 8.60 | F 94% | 1.06 | 0.75 | 1.31 | 1.04 |
| 36 | 9.00 | F 92% | 1.03 | 0.52 | 0.91 | 0.82 |

Over the whole mesh, with the branches numbered by frequency at each wave vector:

| Branch | Range (THz) | Mean γ | Its standard deviation | Heat capacity at 300 K (k) | Mostly |
| --- | --- | --- | --- | --- | --- |
| 1 | 0.04i to 0.88 | −0.69 | 0.94 | 0.993 | Ag 45% |
| 2 | 0.14 to 1.05 | 0.10 | 0.70 | 0.999 | Ag 43% |
| 3 | 0.30 to 1.09 | 0.41 | 0.50 | 0.998 | Ag 47% |
| 4 | 0.79 to 1.29 | 0.47 | 0.53 | 0.997 | Ag 55% |
| 5 | 0.98 to 1.51 | 0.80 | 0.42 | 0.997 | Ag 47% |
| 6 | 1.16 to 1.57 | 0.96 | 0.30 | 0.996 | Ag 40% |
| 7 | 1.21 to 1.69 | 1.37 | 0.27 | 0.996 | Ag 33% |
| 8 | 1.32 to 1.71 | 1.48 | 0.32 | 0.995 | Cs 51% |
| 9 | 1.45 to 1.82 | 1.58 | 0.35 | 0.994 | Cs 62% |
| 10 | 1.50 to 1.93 | 1.63 | 0.24 | 0.993 | Cs 61% |
| 11 | 1.69 to 2.05 | 1.37 | 0.43 | 0.993 | Cs 54% |
| 12 | 1.77 to 2.22 | 1.58 | 0.52 | 0.992 | Cs 47% |
| 13 | 1.84 to 2.36 | 1.63 | 0.47 | 0.990 | Rb 42% |
| 14 | 1.96 to 2.46 | 1.59 | 0.38 | 0.989 | Rb 56% |
| 15 | 2.07 to 2.59 | 1.68 | 0.25 | 0.988 | Rb 46% |
| 16 | 2.35 to 2.73 | 1.55 | 0.20 | 0.986 | Rb 47% |
| 17 | 2.58 to 2.84 | 1.82 | 0.18 | 0.984 | Rb 49% |
| 18 | 2.74 to 3.01 | 1.59 | 0.14 | 0.982 | Rb 45% |
| 19 | 2.91 to 3.16 | 1.58 | 0.14 | 0.981 | Rb 61% |
| 20 | 3.03 to 3.33 | 1.59 | 0.12 | 0.979 | Rb 39% |
| 21 | 3.63 to 3.99 | 2.39 | 0.60 | 0.969 | F 48% |
| 22 | 3.75 to 4.12 | 2.38 | 0.19 | 0.968 | F 56% |
| 23 | 3.93 to 4.19 | 2.33 | 0.34 | 0.965 | F 64% |
| 24 | 3.99 to 4.40 | 2.45 | 0.27 | 0.963 | F 70% |
| 25 | 4.08 to 4.60 | 1.98 | 0.32 | 0.961 | F 53% |
| 26 | 4.17 to 4.71 | 2.01 | 0.19 | 0.958 | F 59% |
| 27 | 4.27 to 4.81 | 1.76 | 0.33 | 0.955 | F 51% |
| 28 | 4.49 to 5.00 | 1.53 | 0.27 | 0.951 | F 44% |
| 29 | 4.62 to 5.12 | 1.66 | 0.33 | 0.949 | F 54% |
| 30 | 5.08 to 5.50 | 1.68 | 0.48 | 0.944 | F 62% |
| 31 | 5.36 to 5.99 | 1.52 | 0.35 | 0.935 | F 90% |
| 32 | 5.72 to 6.14 | 1.16 | 0.22 | 0.929 | F 91% |
| 33 | 6.00 to 6.57 | 0.95 | 0.15 | 0.921 | F 92% |
| 34 | 6.34 to 7.68 | 1.09 | 0.29 | 0.908 | F 93% |
| 35 | 8.01 to 8.82 | 1.17 | 0.10 | 0.862 | F 93% |
| 36 | 8.40 to 9.07 | 0.94 | 0.05 | 0.853 | F 93% |

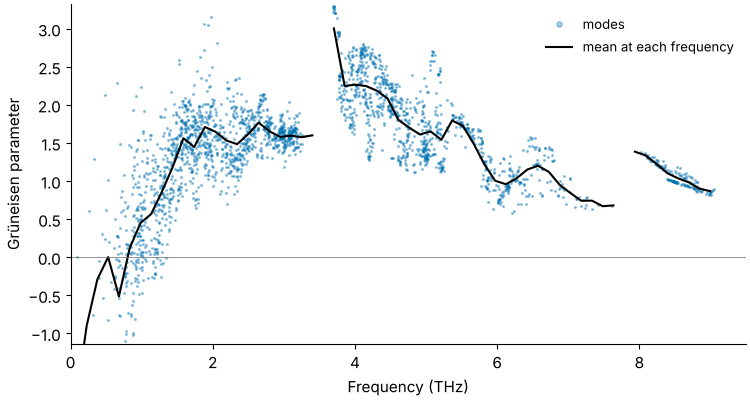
The volume Grüneisen parameters of 2,500 modes of S191 picked at random from the mesh, of which 24 lie outside the plot. A positive one softens as the crystal swells. Modes with a negative one hold 4.6% of the heat capacity at 300 K.

#### Expansion to first order

Warming at a fixed cell builds up a thermal pressure, positive in compression, whose slope with temperature is Σ c·γᵢ/V over the modes, where c is a mode's heat capacity. Letting the cell yield turns that into α = S·Σ c·γ/V. At 300 K, Cv = 2.9013 k per atom and V = 25.018 Å³ per atom, so Cv/V = 1.6011 MPa/K.

| Direction | γ, weighted by heat capacity | Thermal pressure's slope (MPa/K) | α (10⁻⁶/K) |
| --- | --- | --- | --- |
| xx | 1.269 | 2.032 | 25.42 |
| yy | 1.624 | 2.600 | 32.00 |
| zz | 1.359 | 2.177 | 30.02 |
| yz | 0.000 | 0.000 | 0.00 |
| xz | −0.134 | −0.215 | −5.14 |
| xy | 0.000 | 0.000 | 0.00 |

The first three add up to a volume coefficient of 87.4×10⁻⁶/K, and the shears are engineering strains. The tensor's principal values are 24.3, 31.2, 32.0×10⁻⁶/K. Zero-point motion alone swells the static cell by 0.79% in volume. The heat capacity at constant pressure adds T·V·α·C·α, which is 0.1094 k per atom at 300 K.

| T (K) | γ = αBV/Cv | α along a (10⁻⁶/K) | along b | along c | α volume | Volume over the static one (%) | Cp (J/(K mol of atoms)) |
| --- | --- | --- | --- | --- | --- | --- | --- |
| 30 | 0.994 | 4.11 | 2.58 | 13.92 | 20.51 | 0.805 | 7.548 |
| 40 | 1.124 | 6.63 | 6.97 | 18.14 | 31.74 | 0.831 | 10.332 |
| 50 | 1.200 | 9.15 | 11.47 | 20.91 | 41.58 | 0.868 | 12.695 |
| 75 | 1.281 | 14.55 | 19.95 | 24.67 | 59.25 | 0.996 | 17.000 |
| 100 | 1.307 | 18.23 | 24.74 | 26.63 | 69.58 | 1.158 | 19.651 |
| 125 | 1.316 | 20.60 | 27.43 | 27.83 | 75.77 | 1.340 | 21.322 |
| 150 | 1.320 | 22.16 | 29.03 | 28.62 | 79.66 | 1.535 | 22.427 |
| 200 | 1.323 | 23.95 | 30.73 | 29.55 | 84.00 | 1.946 | 23.757 |
| 250 | 1.324 | 24.88 | 31.55 | 30.04 | 86.20 | 2.372 | 24.522 |
| 300 | 1.325 | 25.42 | 32.00 | 30.33 | 87.45 | 2.806 | 25.033 |
| 350 | 1.325 | 25.75 | 32.28 | 30.51 | 88.22 | 3.245 | 25.413 |
| 400 | 1.325 | 25.98 | 32.46 | 30.63 | 88.73 | 3.688 | 25.721 |
| 450 | 1.325 | 26.13 | 32.58 | 30.71 | 89.09 | 4.132 | 25.985 |
| 500 | 1.325 | 26.24 | 32.67 | 30.77 | 89.34 | 4.579 | 26.221 |
| 600 | 1.325 | 26.39 | 32.78 | 30.85 | 89.68 | 5.474 | 26.644 |

Under 30 K the mesh is too coarse for the few modes that count. By 700 K the strain from warming has passed 1.7% in the mean or 3% in one direction, and a theory of first order gives no value.

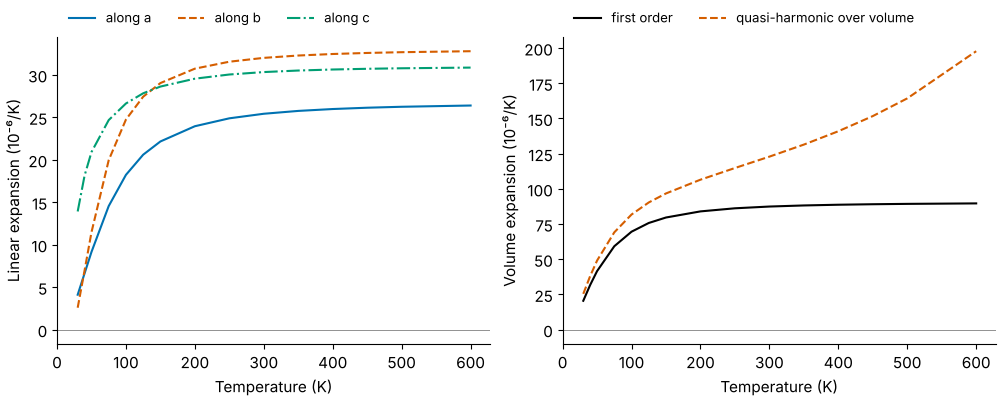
The coefficients of thermal expansion of S191, along the conventional cell's axes to first order (left) and of its volume (right). The first-order curves end before the strain from warming passes 1.7% in the mean or 3% in one direction. The quasi-harmonic curve ends where its least free energy leaves the volumes in the fit, or at 1,000 K.

#### The quasi-harmonic approximation over volume

At each of these volumes the cell's shape and the atoms were relaxed in the static potential, and the phonons were calculated again. Energies are in meV per atom, the static one being measured from the static minimum.

| Change (%) | Volume (Å³/atom) | Static energy | Static pressure (GPa) | Lowest mode (THz) | Mean (THz) | Phonons' free energy at 0 K | 300 K | 600 K | 900 K | In the fit |
| --- | --- | --- | --- | --- | --- | --- | --- | --- | --- | --- |
| −3.5 | 24.143 | 2.47 | 0.932 | 0.09i | 3.603 | 22.35 | −57.25 | −224.16 | −431.17 | yes |
| −2.0 | 24.518 | 0.78 | 0.513 | 0.07i | 3.530 | 21.90 | −58.76 | −227.11 | −435.58 | yes |
| −1.0 | 24.768 | 0.19 | 0.248 | 0.05i | 3.479 | 21.58 | −59.89 | −229.31 | −438.86 | yes |
| 0.0 | 25.018 | 0.00 | 0.000 | 0.06i | 3.431 | 21.28 | −60.96 | −231.39 | −441.97 | yes |
| 1.0 | 25.269 | 0.19 | −0.237 | 0.03i | 3.382 | 20.98 | −62.06 | −233.53 | −445.16 | yes |
| 2.0 | 25.519 | 0.73 | −0.460 | 0.02 | 3.335 | 20.69 | −63.13 | −235.63 | −448.30 | yes |
| 3.5 | 25.894 | 2.18 | −0.770 | 0.02 | 3.261 | 20.23 | −65.05 | −239.40 | −453.93 | yes |
| 5.0 | 26.269 | 4.32 | −1.051 | 0.04i | 3.192 | 19.80 | −66.76 | −242.74 | −458.92 | yes |
| 7.0 | 26.770 | 8.13 | −1.384 | 0.01i | 3.103 | 19.25 | −69.17 | −247.49 | −466.02 | yes |
| 9.5 | 27.395 | 14.25 | −1.737 | 0.08i | 2.998 | 18.60 | −72.25 | −253.55 | −475.07 | yes |

Modes that are imaginary or under 0.1 THz are left out of the sums, and take their entropy with them. So the fit uses the longest run of volumes round the static one in which a real lowest mode keeps a third of its frequency, the share that is left out changes by under 0.05%, the cell relaxed, and the results lie on smooth curves.

The static energy is fitted by a third-order Birch–Murnaghan curve, which gives the calculated pressures within 0.02 GPa, and the phonons' free energy by a parabola, which misses it at 300 K by at most 0.098 meV per atom. Their sum F is least at the equilibrium volume. There B = V·∂²F/∂V², α = (∂s/∂V)/B with s the entropy, and Cp = Cv + T·V·B·α².

| T (K) | Volume (Å³/atom) | B (GPa) | α volume (10⁻⁶/K) | The same to first order | Cp (J/(K mol of atoms)) |
| --- | --- | --- | --- | --- | --- |
| 0 | 25.2168 | 23.6 | 0.0 | 0.0 | 0.000 |
| 50 | 25.2420 | 23.3 | 49.1 | 41.6 | 12.863 |
| 75 | 25.2802 | 22.9 | 69.1 | 59.2 | 17.182 |
| 100 | 25.3282 | 22.5 | 81.8 | 69.6 | 19.835 |
| 125 | 25.3826 | 22.2 | 90.3 | 75.8 | 21.514 |
| 150 | 25.4420 | 21.8 | 96.7 | 79.7 | 22.635 |
| 200 | 25.5721 | 20.9 | 106.5 | 84.0 | 24.024 |
| 250 | 25.7144 | 20.1 | 114.8 | 86.2 | 24.889 |
| 300 | 25.8673 | 19.2 | 122.9 | 87.4 | 25.545 |
| 350 | 26.0323 | 18.3 | 131.5 | 88.2 | 26.125 |
| 400 | 26.2104 | 17.3 | 140.9 | 88.7 | 26.697 |
| 450 | 26.4023 | 16.3 | 151.7 | 89.1 | 27.307 |
| 500 | 26.6112 | 15.3 | 164.3 | 89.3 | 27.996 |
| 600 | 27.0942 | 13.2 | 197.8 | 89.7 | 29.803 |

By 700 K the least free energy has left the volumes in the fit, and no value is given.

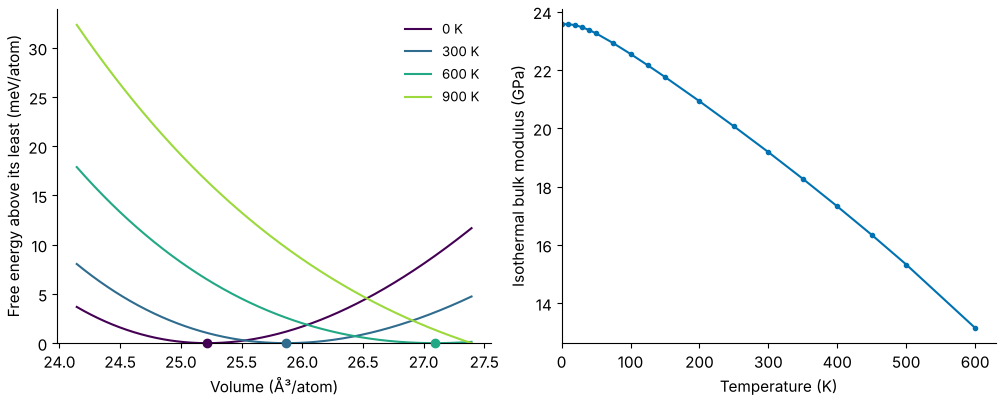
The fitted quasi-harmonic free energy of S191 against volume, each curve measured from its own lowest value, with a dot on each minimum that lies inside the range (left). The bulk modulus is the curvature at the minimum (right).

#### Error bars

The first-order calculation was repeated with a supercell of 96 atoms, a mesh of 14×8×6 and strains of ±1.0%. Its lowest mode is 0.13 THz. At 300 K the two runs give the following.

| Run | α along a (10⁻⁶/K) | along b | along c | α volume | γ = αBV/Cv | Static B (GPa) | Cp (J/(K mol of atoms)) | Entropy (J/(K mol of atoms)) |
| --- | --- | --- | --- | --- | --- | --- | --- | --- |
| Main | 25.42 | 32.00 | 30.33 | 87.45 | 1.32 | 24.25 | 25.03 | 45.39 |
| Repeated | 18.50 | 31.84 | 38.11 | 89.94 | 1.36 | 24.26 | 25.07 | 45.41 |

The fit over volume was repeated without an outer volume.

| Fit | B (GPa) | α volume (10⁻⁶/K) |
| --- | --- | --- |
| All volumes | 19.18 | 122.89 |
| Without the smallest | 19.36 | 122.03 |
| Without the largest | 19.04 | 124.80 |

| Value | Source | Arithmetic | Change |
| --- | --- | --- | --- |
| Volume expansion, first order (10⁻⁶/K) | supercell, mesh and strain | 89.94 − 87.45 | 2.49 |
| Volume expansion, first order (10⁻⁶/K) | the two theories | 122.89 − 87.45 | 35.44 |
| Volume expansion, quasi-harmonic over volume (10⁻⁶/K) | the two theories | 87.45 − 122.89 | −35.44 |
| Volume expansion, quasi-harmonic over volume (10⁻⁶/K) | the fit's range | 124.80 − 122.89 | 1.91 |
| Grüneisen parameter, αBV/Cv | supercell, mesh and strain | 1.36 − 1.32 | 0.04 |
| Grüneisen parameter, αBV/Cv | the two theories | 35.44 × 0.0151, which is BV/Cv in 10⁶ K | 0.54 |
| Cp (J/(K mol of atoms)) | supercell, mesh and strain | 25.07 − 25.03 | 0.04 |
| Cp (J/(K mol of atoms)) | the expansion's bar | 2 × 35.53/87.45 × 0.91, which is Cp − Cv | 0.74 |
| Vibrational entropy (J/(K mol of atoms)) | supercell, mesh and strain | 45.41 − 45.39 | 0.02 |
| Static bulk modulus (GPa) | supercell, mesh and strain | 24.26 − 24.25 | 0.01 |
| Bulk modulus, quasi-harmonic over volume (GPa) | the fit's range | 19.36 − 19.18 | 0.18 |

A value's bar is the root of the sum of the squares of its changes, and at least one in the last place that is printed.

### The polymorph's values

| At 300 K | Value | Error bar | The bar covers |
| --- | --- | --- | --- |
| Volume expansion, first order (10⁻⁶/K) | 87.4 | ±35.5 | supercell, mesh and strain; the two theories |
| Volume expansion, quasi-harmonic over volume (10⁻⁶/K) | 122.9 | ±35.5 | the two theories; the fit's range |
| Grüneisen parameter, αBV/Cv | 1.32 | ±0.54 | supercell, mesh and strain; the two theories |
| Cp (J/(K mol of atoms)) | 25.03 | ±0.74 | supercell, mesh and strain; the expansion's bar |
| Vibrational entropy (J/(K mol of atoms)) | 45.39 | ±0.02 | supercell, mesh and strain |
| Static bulk modulus (GPa) | 24.3 | ±0.1 | supercell, mesh and strain |
| Bulk modulus, quasi-harmonic over volume (GPa) | 19.2 | ±0.2 | the fit's range |
| Cp (J/(g K)) | 0.338 | ±0.010 | supercell, mesh and strain; the expansion's bar |
| Debye temperature of the hot limit, from the mean square frequency (K) | 248 | not calculated | nothing |

The linear expansion of S191 at 300 K, to first order and in 10⁻⁶/K, is:

| Run | Along a | Along b | Along c | Least principal value | Middle | Greatest |
| --- | --- | --- | --- | --- | --- | --- |
| Main | 25.4 | 32.0 | 30.3 | 24.3 | 31.2 | 32.0 |
| Repeated with other settings | 18.5 | 31.8 | 38.1 | 13.5 | 31.8 | 44.6 |

As a test, six supercells were drawn from the harmonic phonons' own distribution of displacements, with zero-point motion. This is the rms force that the harmonic constants miss in them, as a share of the whole, at the first of 100, 300 and 600 K where it passes 40%. A large share need not shift an element's mean frequency much.

| T (K) | All atoms of S191 | F | Br | Rb | Ag | Cs |
| --- | --- | --- | --- | --- | --- | --- |
| 300 | 42% | 44% | 39% | 40% | 46% | 39% |

No bar covers anharmonicity beyond the quasi-harmonic level or the functional's error. The two runs' linear values differ by over half of their range, so the anisotropy isn't resolved. With the force constants interpolated between the supercell's own wave vectors, S191 has imaginary modes down to 0.10i THz, which are left out of any sum that meets them. At q = (−1/23, 2/23, 4/23) in the conventional cell's reciprocal axes, interpolation gives 0.10i THz, and a supercell that holds that wave vector gives 0.33 THz. So that mode is an artefact of the interpolation. In S191 42% of the rms force at 300 K isn't harmonic, so its values at that temperature and above are rough. No separate long-range electric term is added to the phonons, so the splitting of longitudinal from transverse optical modes is missing at Γ and rough near it. Values above room temperature assume that the phase survives.

The route over volume fits a parabola to the phonons' free energy and entropy. On the same volumes, other polynomials give:

| T (K) | Fit | Volume expansion (10⁻⁶/K) | Bulk modulus (GPa) |
| --- | --- | --- | --- |
| 600 | Parabola, as above | 197.8 | 13.2 |
| 600 | Cubic | 163.1 | 15.6 |
| 600 | Quartic | 162.5 | 15.6 |

So these quasi-harmonic values hang on the fit's order, which no bar covers. The higher orders also follow the noise more, so they don't replace the parabola's.

## Thermal conductivity of the lattice of polymorph S191

The phonons here are calculated in the learned interatomic potential that was used for the structure search.

Phonons carry heat in two ways. Each mode travels as a particle until it is scattered, which gives κ = Σ c·v·v·τ/V from its heat capacity c, group velocity v and lifetime τ. Where branches lie closer together than their widths, heat also passes between them like a wave. That second part, the coherence, comes from the terms of the Green–Kubo formula that join two different branches at one wave vector, each weighted by a Lorentzian of their difference in frequency with the sum of their widths. It is negligible in simple crystals, but its share grows with temperature, and it can dominate in large or soft cells. Both need the modes' widths, and so the cubic part of the energy.

### Polymorph S191

The structure (12 atoms in the primitive cell) is at rest in the potential, and its harmonic constants come from a supercell of 216 atoms.

#### How anharmonic it is

Six supercells were drawn at each temperature from the harmonic phonons' own distribution of displacements, with zero-point motion and without modes under 0.3 THz. The measure is the rms of the force that the harmonic constants miss, over the rms of the whole force. Perturbation theory is taken here to be rough where that passes 0.4.

| T (K) | All atoms | F | Br | Rb | Ag | Cs |
| --- | --- | --- | --- | --- | --- | --- |
| 100 | 0.288 | 0.282 | 0.243 | 0.284 | 0.354 | 0.261 |
| 300 | 0.422 | 0.438 | 0.389 | 0.400 | 0.465 | 0.385 |
| 600 | 0.660 | 0.683 | 0.582 | 0.710 | 0.685 | 0.531 |

#### Third-order force constants

Each atom of the primitive cell was moved by ±0.03 Å along each axis, together with each atom within 6.29 Å of it, in a supercell of 96 atoms. That took 17,496 supercells. From the force F on a third atom, Φ = −[F(+,+) − F(+,−) − F(−,+) + F(−,−)]/(4h²), where h is the step. The constants were kept for the 10,410 ordered sets of three atoms, the first in the primitive cell, that all lie within that range of one another. They should not depend on the order of the three, and averaging over the orders changed them by 2.82%. They should also sum to zero over any one atom, since moving the whole crystal costs nothing. The cut-off breaks that rule slightly, and restoring it changed them by 1.21%.

#### Widths

A mode decays into two others, or merges with one, at a rate given by the golden rule, and its width is that rate over 2π. The sum runs over a mesh of 756 wave vectors, of which 224 are distinct, with tetrahedra for the conservation of energy. Natural isotopes add a width that doesn't depend on temperature. Widths here are full widths in THz, and a lifetime is τ = 1/(2π × width). These are the optical modes at Γ. The rule fails for a mode that is wider than its frequency, and overstates the isotopes' width in a flat branch. No separate long-range electric term is added to the phonons, so the splitting of longitudinal from transverse optical modes is missing at Γ and rough near it.

| Mode | THz | Width at 100 K | 300 K | 600 K | From isotopes | Lifetime at 300 K (ps) |
| --- | --- | --- | --- | --- | --- | --- |
| 4 | 0.85 | 0.0333 | 0.1153 | 0.2343 | 0.0001 | 1.38 |
| 5 | 1.11 | 0.0165 | 0.0567 | 0.1151 | 0.0001 | 2.80 |
| 6 | 1.19 | 0.0318 | 0.1087 | 0.2206 | 0.0001 | 1.46 |
| 7 | 1.26 | 0.0219 | 0.0711 | 0.1435 | 0.0000 | 2.24 |
| 8 | 1.44 | 0.0187 | 0.0649 | 0.1318 | 0.0000 | 2.45 |
| 9 | 1.46 | 0.0290 | 0.0954 | 0.1927 | 0.0002 | 1.67 |
| 10 | 1.60 | 0.0356 | 0.1190 | 0.2411 | 0.0002 | 1.34 |
| 11 | 1.72 | 0.0283 | 0.0955 | 0.1939 | 0.0001 | 1.66 |
| 12 | 1.92 | 0.0553 | 0.1902 | 0.3862 | 0.0003 | 0.835 |
| 13 | 2.01 | 0.0357 | 0.1266 | 0.2578 | 0.0005 | 1.25 |
| 14 | 2.09 | 0.0326 | 0.1022 | 0.2056 | 0.0000 | 1.56 |
| 15 | 2.22 | 0.0552 | 0.1713 | 0.3440 | 0.0002 | 0.928 |
| 16 | 2.48 | 0.0533 | 0.1699 | 0.3423 | 0.0004 | 0.935 |
| 17 | 2.66 | 0.0696 | 0.2128 | 0.4266 | 0.0014 | 0.743 |
| 18 | 2.87 | 0.0825 | 0.2545 | 0.5107 | 0.0007 | 0.624 |
| 19 | 3.05 | 0.0803 | 0.2475 | 0.4966 | 0.0007 | 0.641 |
| 20 | 3.18 | 0.0709 | 0.2132 | 0.4268 | 0.0009 | 0.743 |
| 21 | 3.64 | 0.2539 | 0.7975 | 1.6032 | 0.0000 | 0.200 |
| 22 | 3.78 | 0.1571 | 0.5007 | 1.0083 | 0.0008 | 0.317 |
| 23 | 3.92 | 0.2107 | 0.6855 | 1.3832 | 0.0001 | 0.232 |
| 24 | 3.99 | 0.1283 | 0.3865 | 0.7738 | 0.0024 | 0.409 |
| 25 | 4.07 | 0.2011 | 0.6305 | 1.2675 | 0.0001 | 0.252 |
| 26 | 4.17 | 0.1139 | 0.3424 | 0.6853 | 0.0031 | 0.461 |
| 27 | 4.24 | 0.2353 | 0.7617 | 1.5364 | 0.0002 | 0.209 |
| 28 | 4.50 | 0.2061 | 0.6223 | 1.2461 | 0.0009 | 0.255 |
| 29 | 4.61 | 0.1057 | 0.3121 | 0.6236 | 0.0039 | 0.504 |
| 30 | 5.07 | 0.3456 | 1.0518 | 2.1081 | 0.0000 | 0.151 |
| 31 | 5.62 | 0.2863 | 0.8247 | 1.6434 | 0.0001 | 0.193 |
| 32 | 6.04 | 0.3916 | 1.1641 | 2.3282 | 0.0000 | 0.137 |
| 33 | 6.20 | 0.3876 | 1.0752 | 2.1344 | 0.0000 | 0.148 |
| 34 | 6.65 | 0.4020 | 1.1180 | 2.2199 | 0.0000 | 0.142 |
| 35 | 8.60 | 0.1714 | 0.4288 | 0.8400 | 0.0000 | 0.371 |
| 36 | 9.00 | 0.1425 | 0.3632 | 0.7129 | 0.0000 | 0.438 |

Over the whole mesh at 300 K, with the branches numbered by frequency and the means weighted by heat capacity:

| Branch | Mean THz | Heat capacity (kJ/(m³ K)) | Mean speed (km/s) | Mean width (THz) | Particle conductivity (mW/(m K)) |
| --- | --- | --- | --- | --- | --- |
| 1 | 0.65 | 45.6 | 0.654 | 0.0558 | 61.2 |
| 2 | 0.80 | 45.9 | 0.637 | 0.0540 | 49.0 |
| 3 | 0.94 | 45.8 | 0.499 | 0.0614 | 37.2 |
| 4 | 1.08 | 45.9 | 0.448 | 0.0661 | 11.0 |
| 5 | 1.21 | 45.8 | 0.484 | 0.0667 | 12.2 |
| 6 | 1.34 | 45.8 | 0.395 | 0.0867 | 5.3 |
| 7 | 1.45 | 45.8 | 0.391 | 0.1051 | 4.4 |
| 8 | 1.55 | 45.8 | 0.369 | 0.1045 | 4.3 |
| 9 | 1.66 | 45.7 | 0.359 | 0.1039 | 5.0 |
| 10 | 1.75 | 45.7 | 0.378 | 0.1032 | 4.6 |
| 11 | 1.85 | 45.7 | 0.346 | 0.1002 | 4.3 |
| 12 | 1.98 | 45.6 | 0.430 | 0.1185 | 4.6 |
| 13 | 2.13 | 45.5 | 0.455 | 0.1466 | 4.4 |
| 14 | 2.24 | 45.5 | 0.474 | 0.1570 | 4.1 |
| 15 | 2.37 | 45.4 | 0.438 | 0.1770 | 3.7 |
| 16 | 2.53 | 45.4 | 0.392 | 0.1888 | 2.5 |
| 17 | 2.72 | 45.3 | 0.247 | 0.2092 | 0.9 |
| 18 | 2.89 | 45.2 | 0.314 | 0.2462 | 1.4 |
| 19 | 3.03 | 45.1 | 0.337 | 0.2564 | 1.4 |
| 20 | 3.14 | 45.0 | 0.310 | 0.3059 | 0.9 |
| 21 | 3.83 | 44.6 | 0.302 | 0.5838 | 0.4 |
| 22 | 3.93 | 44.5 | 0.313 | 0.5568 | 0.5 |
| 23 | 4.08 | 44.4 | 0.244 | 0.5315 | 0.4 |
| 24 | 4.21 | 44.3 | 0.353 | 0.5537 | 0.7 |
| 25 | 4.34 | 44.2 | 0.396 | 0.4915 | 1.0 |
| 26 | 4.48 | 44.1 | 0.458 | 0.5483 | 1.2 |
| 27 | 4.64 | 43.9 | 0.531 | 0.6235 | 1.6 |
| 28 | 4.85 | 43.7 | 0.477 | 0.5241 | 1.5 |
| 29 | 4.95 | 43.7 | 0.458 | 0.6439 | 1.0 |
| 30 | 5.21 | 43.4 | 0.424 | 0.7446 | 0.7 |
| 31 | 5.62 | 43.0 | 0.704 | 1.0085 | 1.3 |
| 32 | 5.91 | 42.7 | 0.422 | 1.2115 | 0.4 |
| 33 | 6.22 | 42.4 | 0.519 | 0.7416 | 1.1 |
| 34 | 6.77 | 41.7 | 1.096 | 1.6472 | 2.0 |
| 35 | 8.40 | 39.6 | 0.656 | 0.7964 | 1.5 |
| 36 | 8.70 | 39.2 | 0.567 | 0.2929 | 2.6 |

The heat capacity comes to 1.60 MJ/(m³ K), and the last column to 0.240 W/(m K). The mean mode moves at 0.45 km/s and has a width of 0.39 THz, against a mean spacing between branches of 9.07/36 = 0.25 THz. Weighted by the particle conductivity, the median speed is 1.17 km/s, the median lifetime 3.6 ps and the median mean free path 4.2 nm.

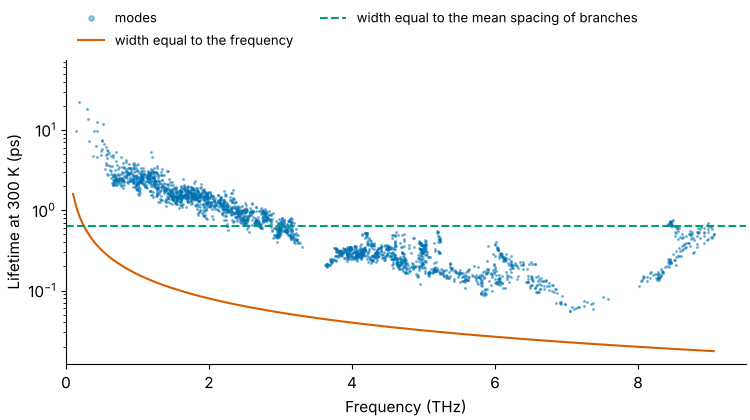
The lifetimes at 300 K of 2,500 modes of S191, picked at random from the mesh's distinct wave vectors. Modes below the dashed line overlap their neighbours, as do some above it where branches crowd. Below the solid line a mode would hardly oscillate, and none of those drawn lies there.

#### The conductivity

Conductivities are in W/(m K). x, y and z are the Cartesian axes in which the conventional cell's unit vectors are a = (−1.000, 0.000, −0.001), b = (0.000, 1.000, 0.000), c = (0.063, 0.000, −0.998).

| T (K) | xx | yy | zz | yz | xz | xy | Mean as particles | Mean between branches | Mean in total | Width ÷ frequency, capped at 100%, mean by heat capacity |
| --- | --- | --- | --- | --- | --- | --- | --- | --- | --- | --- |
| 50 | 1.665 | 2.132 | 1.861 | 0.000 | 0.001 | 0.000 | 1.852 | 0.034 | 1.886 | 1.1% |
| 100 | 0.772 | 0.998 | 0.811 | 0.000 | 0.002 | 0.000 | 0.769 | 0.091 | 0.860 | 3.0% |
| 150 | 0.561 | 0.718 | 0.569 | 0.000 | 0.002 | 0.000 | 0.492 | 0.124 | 0.616 | 4.7% |
| 200 | 0.468 | 0.589 | 0.465 | 0.000 | 0.001 | 0.000 | 0.364 | 0.143 | 0.507 | 6.5% |
| 300 | 0.380 | 0.464 | 0.372 | 0.000 | −0.001 | 0.000 | 0.240 | 0.165 | 0.405 | 9.9% |
| 400 | 0.338 | 0.402 | 0.330 | 0.000 | −0.002 | 0.000 | 0.180 | 0.177 | 0.357 | 13.2% |
| 500 | 0.312 | 0.366 | 0.306 | 0.000 | −0.003 | 0.000 | 0.144 | 0.185 | 0.328 | 16.6% |
| 600 | 0.296 | 0.342 | 0.292 | 0.000 | −0.004 | 0.000 | 0.120 | 0.190 | 0.310 | 19.9% |
| 750 | 0.279 | 0.318 | 0.278 | 0.000 | −0.005 | 0.000 | 0.096 | 0.196 | 0.292 | 24.9% |
| 900 | 0.267 | 0.303 | 0.269 | 0.000 | −0.006 | 0.000 | 0.080 | 0.200 | 0.280 | 29.9% |

At 300 K the principal values are 0.372, 0.380 and 0.464, and the terms between branches give 41% of the mean. From 300 to 600 K the mean goes as T to the power −0.39, where particles with a classical heat capacity would give −1. The value at 50 K hangs on few modes, and is the least sure.

With the heat capacity C, the mean conductivity gives the diffusivity κ/C, which sets how fast a change of temperature spreads, and the effusivity √(κC), which sets how much heat a surface takes up.

| T (K) | κ (W/(m K)) | C (MJ/(m³ K)) | Diffusivity (mm²/s) | Effusivity (W √s/(m² K)) |
| --- | --- | --- | --- | --- |
| 100 | 0.860 | 1.29 | 0.666 | 1050 |
| 300 | 0.405 | 1.60 | 0.253 | 810 |
| 600 | 0.310 | 1.64 | 0.189 | 710 |

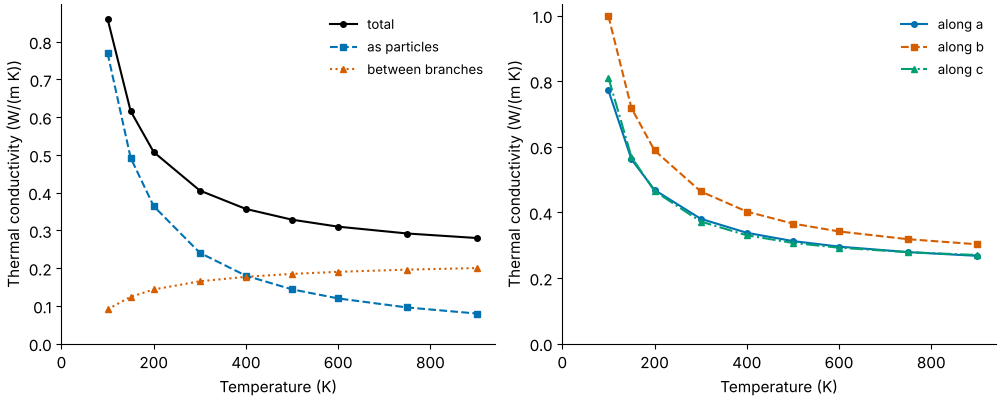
The lattice's thermal conductivity of S191, from the first run (on a mesh, with Lorentzian lines), as the mean over directions with its two parts (left), and in total along the conventional cell's axes (right).

#### Which phonons carry it

| Frequency (THz) | Particle conductivity at 300 K (mW/(m K)) |
| --- | --- |
| 0.00 to 0.45 | 72.1 |
| 0.45 to 0.91 | 70.3 |
| 0.91 to 1.36 | 31.7 |
| 1.36 to 1.81 | 21.1 |
| 1.81 to 2.27 | 16.9 |
| 2.27 to 2.72 | 6.5 |
| 2.72 to 3.17 | 3.7 |
| 3.17 to 3.63 | 0.3 |
| 3.63 to 4.08 | 1.2 |
| 4.08 to 4.53 | 3.2 |
| 4.53 to 4.99 | 3.6 |
| 4.99 to 5.44 | 1.0 |
| 5.44 to 5.89 | 1.3 |
| 5.89 to 6.34 | 1.2 |
| 6.34 to 6.80 | 1.2 |
| 6.80 to 7.25 | 0.8 |
| 7.25 to 7.70 | 0.3 |
| 7.70 to 8.16 | 0.1 |
| 8.16 to 8.61 | 1.6 |
| 8.61 to 9.06 | 2.4 |

| Mean free path up to (nm) | Share of the particle conductivity |
| --- | --- |
| 0.12 | 1.7% |
| 0.24 | 5.9% |
| 0.48 | 12.1% |
| 0.96 | 24.2% |
| 1.9 | 37.8% |
| 3.9 | 48.7% |
| 7.7 | 61.6% |
| 15 | 76.6% |
| 31 | 93.8% |

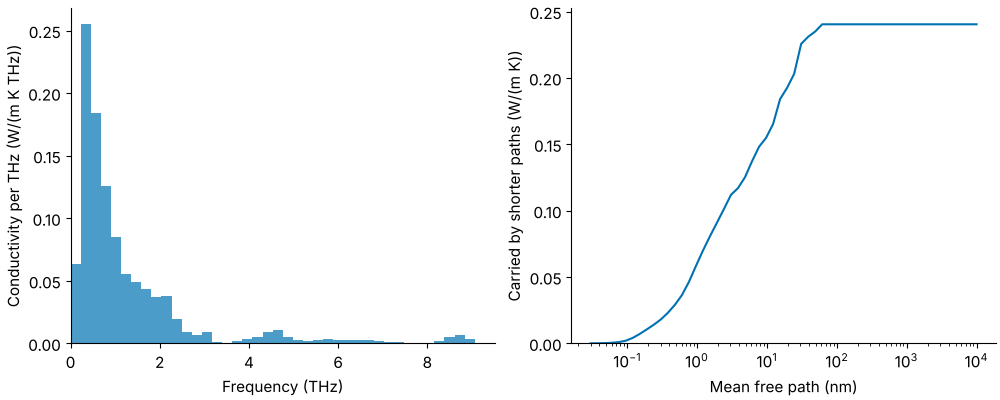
Which phonons of S191 carry the particle part of the conductivity at 300 K, by frequency (left) and accumulated over mean free path (right). Half of it comes from under 0.7 THz, and half from paths shorter than 4.2 nm.

Walls a distance L apart add a rate of about v/L to each mode. This is the mean conductivity with them, taking the terms between branches as unchanged, beside that of an isotopically pure crystal.

| T (K) | Large crystal | L = 10 nm | L = 30 nm | L = 100 nm | L = 1,000 nm | No isotopes |
| --- | --- | --- | --- | --- | --- | --- |
| 100 | 0.860 | 0.424 | 0.563 | 0.701 | 0.835 | 0.862 |
| 300 | 0.405 | 0.322 | 0.359 | 0.386 | 0.403 | 0.406 |
| 600 | 0.310 | 0.281 | 0.296 | 0.305 | 0.309 | 0.310 |

#### Convergence

At 300 K, as means over directions in W/(m K):

| Run | Wave vectors | Range of the constants (Å) | As particles | Between branches | Total |
| --- | --- | --- | --- | --- | --- |
| Main | 756 | 6.29 | 0.240 | 0.165 | 0.405 |
| Coarser mesh | 308 | 6.29 | 0.231 | 0.166 | 0.397 |
| Coarser mesh and shorter range | 308 | 5.16 | 0.249 | 0.164 | 0.413 |

The runs' differences give an error bar on the mean at 300 K. Where the finer mesh gives more, what a mesh misses is taken to go as its spacing.

| Source | Arithmetic | Change (W/(m K)) |
| --- | --- | --- |
| Mesh, carried on to an endless one | (0.405 − 0.397)/(∛(756/308) − 1) | 0.023 |
| Range of the constants | 0.413 − 0.397 | 0.016 |

The root of the sum of their squares is 0.028 W/(m K).

A finite mesh misses the longest sound waves, and relaxation times treat collisions that keep the crystal momentum as if they resisted the flow. Both tend to make the value too low, and leaving out four-phonon scattering and defects makes it too high.

### The polymorph's values

At 300 K the mean is 0.41 ± 0.03 W/(m K). That bar is the mean's alone, and covers the mesh and the range of the third-order constants, but those constants weren't tested against DFT for S191. It doesn't cover the harmonic supercell's size, four-phonon scattering, the shift of frequencies with temperature or defects, which may matter more.

At 300 K S191 conducts 0.380, 0.464 and 0.372 W/(m K) along its conventional axes a, b and c. Half of its particle part comes from mean free paths under 4.2 nm, and grains of 30 nm would bring the mean down to 0.359 W/(m K).

In S191 the modes' widths at 300 K average 10% of their frequencies, counting none as over 100%, and modes wider than their frequency hold 0.0% of the heat capacity. The theory takes the widths to be small, so the value is far rougher than its bar. With the force constants interpolated between the supercell's own wave vectors, S191 has imaginary modes down to 0.10i THz, which are left out of any sum that meets them. At q = (−1/23, 2/23, 4/23) in the conventional cell's reciprocal axes, interpolation gives 0.10i THz, and a supercell that holds that wave vector gives 0.33 THz. So that mode is an artefact of the interpolation. In S191 42% of the rms force at 300 K isn't harmonic, so its values at that temperature and above are rough. No separate long-range electric term is added to the phonons, so the splitting of longitudinal from transverse optical modes is missing at Γ and rough near it. The values are for a perfect crystal, and assume that the phase survives at each temperature.

These are the first run's values, on a mesh. Those of the later run, with no mesh, replace them.

Further known sources of error: the mesh of k-points or wave vectors.

## Inelastic neutron scattering of polymorph S191

The phonons here are calculated in the learned interatomic potential that was used for the structure search.

A neutron that creates a phonon loses that phonon's energy, so the scattering at each momentum transfer Q maps the spectrum. For one mode of angular frequency ω and eigenvector e, the strength is |Σ b·exp(−Q·U·Q/2)·(Q·e)/√m|²·(n + 1)·ħ/(2ω). Σ runs over the primitive cell's N atoms, b is the natural element's coherent scattering length in pymatgen's table, U the atom's mean square displacement, m its mass and n the mode's occupation. The dynamical matrix is taken at Q with the atoms' positions in its phases, so e already holds the phase factor through which the atoms interfere. S(Q, E) is the sum of the strengths in an energy bin, averaged over the directions of Q, and divided by N and by the bin's width. Modes under 0.1 THz are left out.

### Polymorph S191

The phonons are the learned potential's, from a supercell of 216 atoms. In each of 40 shells of Q, 0.25 1/Å thick, 100 vectors were drawn at random. The table gives S(Q, E) in thousandths of fm² per meV and atom, averaged over ranges of Q in 1/Å. Empty rows are skipped. Below the optical modes the scattering comes from few of the vectors, and is the least sure. Warming fills the low modes, but its thermal factor also weakens every one-phonon line, so the warm spectrum can lie under the cold one at high energies.

| Energy (meV) | 20 K, Q 0 to 2 | 20 K, Q 2 to 4 | 20 K, Q 4 to 6 | 20 K, Q 6 to 8 | 20 K, Q 8 to 10 | 300 K, Q 2 to 10 |
| --- | --- | --- | --- | --- | --- | --- |
| 0.0 to 1.0 | 2.0 | 48.3 | 48.5 | 116.5 | 98.7 | 313.2 |
| 1.0 to 2.0 | 1.8 | 61.6 | 110.8 | 151.2 | 242.0 | 480.0 |
| 2.0 to 2.9 | 5.2 | 83.4 | 242.2 | 394.9 | 520.9 | 691.8 |
| 2.9 to 3.9 | 9.2 | 135.5 | 291.8 | 549.7 | 780.1 | 770.3 |
| 3.9 to 4.9 | 7.1 | 113.3 | 272.2 | 496.8 | 688.2 | 609.6 |
| 4.9 to 5.9 | 5.3 | 103.3 | 201.7 | 404.1 | 598.3 | 474.3 |
| 5.9 to 6.8 | 6.3 | 84.5 | 210.0 | 384.6 | 513.6 | 410.0 |
| 6.8 to 7.8 | 6.2 | 68.8 | 167.6 | 308.3 | 446.7 | 318.3 |
| 7.8 to 8.8 | 5.6 | 56.2 | 131.9 | 247.6 | 337.8 | 237.0 |
| 8.8 to 9.8 | 4.6 | 45.3 | 116.9 | 209.9 | 322.0 | 187.0 |
| 9.8 to 10.7 | 5.3 | 45.3 | 120.3 | 214.8 | 314.7 | 174.1 |
| 10.7 to 11.7 | 5.3 | 34.6 | 91.9 | 163.3 | 248.3 | 118.1 |
| 11.7 to 12.7 | 6.4 | 41.4 | 106.9 | 175.8 | 256.8 | 121.9 |
| 12.7 to 13.7 | 4.0 | 26.7 | 67.4 | 112.4 | 186.9 | 74.8 |
| 13.7 to 14.6 | 0.0 | 0.6 | 0.2 | 1.4 | 1.3 | 0.7 |
| 14.6 to 15.6 | 2.8 | 15.5 | 34.6 | 65.9 | 76.4 | 36.2 |
| 15.6 to 16.6 | 8.5 | 53.7 | 137.2 | 240.4 | 308.7 | 127.0 |
| 16.6 to 17.6 | 12.2 | 76.9 | 192.6 | 302.6 | 429.2 | 172.3 |
| 17.6 to 18.5 | 7.4 | 50.2 | 116.2 | 198.8 | 266.4 | 106.5 |
| 18.5 to 19.5 | 9.1 | 48.6 | 121.2 | 207.1 | 301.9 | 106.8 |
| 19.5 to 20.5 | 5.5 | 31.7 | 86.0 | 136.7 | 180.9 | 68.4 |
| 20.5 to 21.5 | 6.9 | 37.2 | 89.5 | 169.8 | 233.8 | 79.3 |
| 21.5 to 22.4 | 3.9 | 20.6 | 53.7 | 74.3 | 119.3 | 40.1 |
| 22.4 to 23.4 | 3.3 | 19.8 | 45.2 | 74.4 | 107.2 | 36.8 |
| 23.4 to 24.4 | 4.8 | 23.8 | 65.7 | 116.4 | 154.9 | 52.2 |
| 24.4 to 25.4 | 4.9 | 28.9 | 72.0 | 113.2 | 180.0 | 54.3 |
| 25.4 to 26.3 | 3.1 | 19.7 | 46.0 | 77.8 | 101.8 | 34.6 |
| 26.3 to 27.3 | 2.4 | 15.2 | 35.8 | 62.3 | 86.2 | 27.3 |
| 27.3 to 28.3 | 2.1 | 8.0 | 24.1 | 35.0 | 48.1 | 16.1 |
| 28.3 to 29.3 | 0.6 | 3.7 | 11.8 | 19.8 | 23.2 | 8.0 |
| 29.3 to 30.2 | 0.3 | 2.6 | 6.6 | 10.3 | 15.2 | 4.7 |
| 30.2 to 31.2 | 0.2 | 1.7 | 4.6 | 5.9 | 6.5 | 2.7 |
| 31.2 to 32.2 | 0.1 | 0.4 | 1.1 | 2.9 | 0.4 | 0.7 |
| 32.2 to 33.2 | 0.0 | 0.1 | 0.1 | 0.4 | 1.1 | 0.2 |
| 33.2 to 34.1 | 1.4 | 5.9 | 16.0 | 25.2 | 40.2 | 10.5 |
| 34.1 to 35.1 | 2.9 | 12.4 | 35.6 | 55.5 | 76.2 | 22.3 |
| 35.1 to 36.1 | 2.4 | 14.2 | 37.1 | 69.4 | 84.1 | 25.2 |
| 36.1 to 37.1 | 1.2 | 8.9 | 22.5 | 40.6 | 43.2 | 14.4 |
| 37.1 to 38.0 | 0.5 | 2.5 | 6.3 | 11.9 | 16.4 | 4.3 |

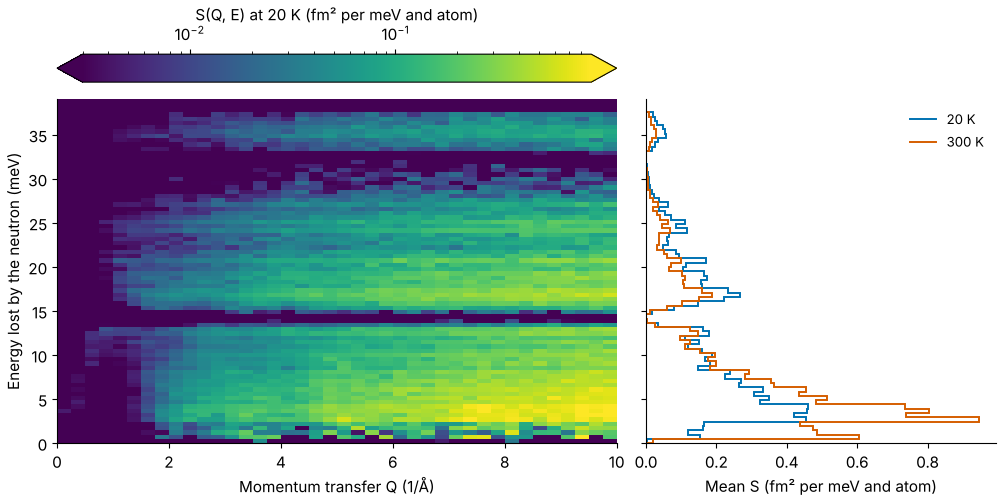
The coherent one-phonon scattering by a powder of S191 at 20 K (left, on a logarithmic scale), and its mean over Q from 2 to 10 1/Å at two temperatures (right). The speckle comes from sampling 100 vectors in each shell of Q.

These are the peaks of the mean spectrum at 20 K. A peak is a bin, 0.49 meV wide, that stands over three combined standard errors above the dip between it and any higher one. The search starts after the first bin that lies wholly above 0.1 THz, and at most the ten highest are listed.

| Energy (meV) | THz | S (fm² per meV and atom) | Standard error of S over ten batches of directions |
| --- | --- | --- | --- |
| 4.1 | 1.00 | 0.4601 | ±0.0134 |
| 10.0 | 2.42 | 0.1880 | ±0.0029 |
| 11.5 | 2.77 | 0.1506 | ±0.0051 |
| 12.4 | 3.01 | 0.1803 | ±0.0058 |
| 16.8 | 4.07 | 0.2681 | ±0.0063 |
| 20.7 | 5.01 | 0.1704 | ±0.0051 |
| 24.1 | 5.84 | 0.1156 | ±0.0037 |
| 25.1 | 6.07 | 0.1117 | ±0.0034 |
| 27.1 | 6.54 | 0.0620 | ±0.0029 |
| 34.9 | 8.43 | 0.0572 | ±0.0019 |

### Limits

As a test, six supercells were drawn from the harmonic phonons' own distribution of displacements, with zero-point motion. This is the rms force that the harmonic constants miss in them, as a share of the whole, at the first of 100, 300 and 600 K where it passes 40%. A large share need not shift an element's mean frequency much.

| T (K) | All atoms of S191 | F | Br | Rb | Ag | Cs |
| --- | --- | --- | --- | --- | --- | --- |
| 300 | 42% | 44% | 39% | 40% | 46% | 39% |

The bars cover the sampling alone. Incoherent scattering, absorption, scattering by several phonons and the modes' widths are left out, as is which Q and E an instrument can reach. With the force constants interpolated between the supercell's own wave vectors, S191 has imaginary modes down to 0.10i THz, which are left out of any sum that meets them. At q = (−1/23, 2/23, 4/23) in the conventional cell's reciprocal axes, interpolation gives 0.10i THz, and a supercell that holds that wave vector gives 0.33 THz. So that mode is an artefact of the interpolation. In S191 42% of the rms force at 300 K isn't harmonic, so its values at that temperature and above are rough. No separate long-range electric term is added to the phonons, so the splitting of longitudinal from transverse optical modes is missing at Γ and rough near it.

## Powder patterns and thermal motion of polymorph S191

DFT here is VASP in r²SCAN+rVV10.

The phonons here are calculated in the learned interatomic potential that was used for the structure search.

A powder pattern is how a laboratory would recognise the phase. The lines' places follow from the cell by Bragg's law, λ = 2d sin θ, and their strengths from the structure factor F = Σ f·exp(−2π² g·U·g)·exp(2πi g·r), summed over the atoms. Here g is the reciprocal vector of length 1/d, r an atom's place, U its tensor of mean square displacements, and f its scattering strength. For X-rays f starts at the atomic number and falls with sin θ/λ, and for neutrons it's a fixed length, which doesn't grow with the atomic number. Both come from standard tables for neutral, natural atoms. The wavelength is set to λ = 1.5406 Å (copper Kα₁) throughout.

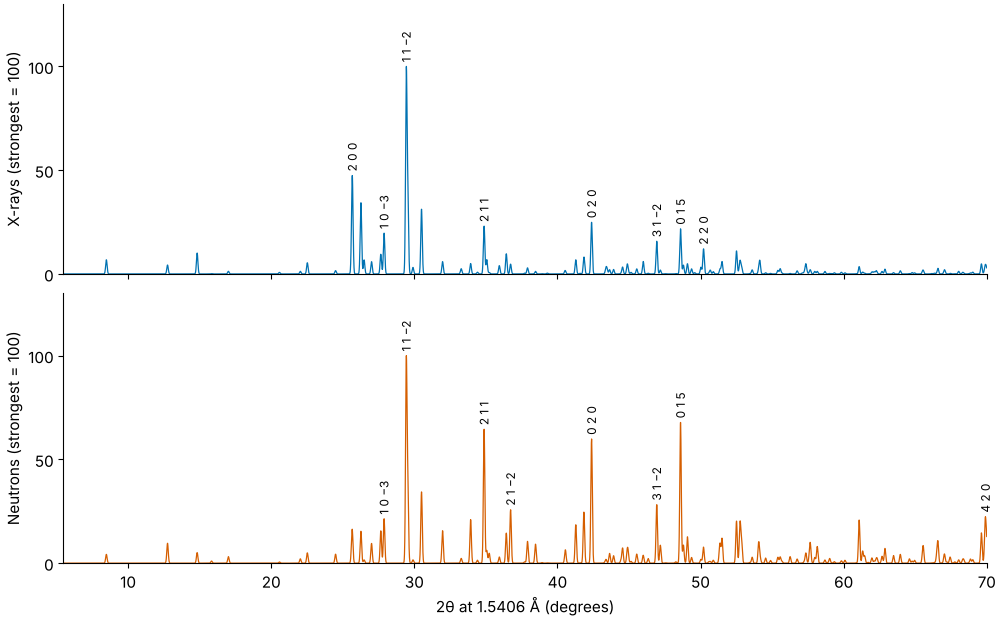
The calculated powder pattern of S191, for X-rays (top) and neutrons (bottom). Lines are given a full width of 0.12°, and some strong peaks are labelled, in the conventional cell of S191, by the reflection that adds the most at their top.

### Polymorph S191

DFT's static cell, in Pm, has a = 6.895, b = 4.219 and c = 10.346 Å, with α = 90.0°, β = 93.9° and γ = 90.0°. The thermal strain comes from the learned potential's phonons in twelve strained cells. To first order it is the elastic compliance times Σ E·γ/V, where E is a mode's energy with its zero-point part, γ its Grüneisen tensor and V the volume. At 300 K that gives 0.84%, 1.02% and 0.95% along a, b and c. The cell then has a = 6.953, b = 4.262 and c = 10.444 Å, with α = 90.0°, β = 94.0° and γ = 90.0°, which is 2.8% larger in volume. The fractional coordinates are left as DFT's.

#### Thermal motion

An atom of mass m has U = Σ E·e·e*/(m·ω²), averaged over the mesh's wave vectors and summed over the branches, where E is a mode's energy with its zero-point part and e the atom's part of its eigenvector. These come from the learned potential's harmonic phonons, on a mesh of 18×10×8. A finite mesh misses a little of the longest waves' motion. At 300 K the distinct sites have the following, in Å², with B = 8π²U for the mean.

| Element and Wyckoff letter | x | y | z | Least U | Middle | Greatest | Mean U | B |
| --- | --- | --- | --- | --- | --- | --- | --- | --- |
| F b | 0.4931 | 0.5000 | 0.6436 | 0.0237 | 0.0256 | 0.0325 | 0.0272 | 2.15 |
| F a | 0.4551 | 0.0000 | 0.3414 | 0.0253 | 0.0278 | 0.0299 | 0.0277 | 2.19 |
| F a | 0.9845 | 0.0000 | 0.3400 | 0.0229 | 0.0308 | 0.0313 | 0.0283 | 2.24 |
| F b | 0.0357 | 0.5000 | 0.6672 | 0.0207 | 0.0299 | 0.0323 | 0.0276 | 2.18 |
| Br a | 0.7197 | 0.0000 | 0.9461 | 0.0242 | 0.0313 | 0.0388 | 0.0314 | 2.48 |
| Br b | 0.2364 | 0.5000 | 0.0284 | 0.0234 | 0.0273 | 0.0495 | 0.0334 | 2.64 |
| Rb a | 0.2981 | 0.0000 | 0.7589 | 0.0210 | 0.0248 | 0.0300 | 0.0253 | 2.00 |
| Rb b | 0.2327 | 0.5000 | 0.4399 | 0.0213 | 0.0229 | 0.0242 | 0.0228 | 1.80 |
| Ag a | 0.1945 | 0.0000 | 0.1772 | 0.0250 | 0.0396 | 0.0452 | 0.0366 | 2.89 |
| Ag b | 0.8948 | 0.5000 | 0.8581 | 0.0262 | 0.0402 | 0.0657 | 0.0440 | 3.48 |
| Cs b | 0.7064 | 0.5000 | 0.2271 | 0.0217 | 0.0250 | 0.0306 | 0.0258 | 2.03 |
| Cs a | 0.7492 | 0.0000 | 0.5720 | 0.0200 | 0.0218 | 0.0250 | 0.0223 | 1.76 |

| T (K) | Mean U of F | Mean U of Br | Mean U of Rb | Mean U of Ag | Mean U of Cs |
| --- | --- | --- | --- | --- | --- |
| 0 | 0.0059 | 0.0031 | 0.0028 | 0.0033 | 0.0023 |
| 100 | 0.0109 | 0.0112 | 0.0084 | 0.0138 | 0.0083 |
| 200 | 0.0190 | 0.0217 | 0.0161 | 0.0270 | 0.0161 |
| 300 | 0.0277 | 0.0324 | 0.0240 | 0.0403 | 0.0240 |
| 400 | 0.0366 | 0.0431 | 0.0319 | 0.0537 | 0.0320 |
| 600 | 0.0544 | 0.0646 | 0.0478 | 0.0804 | 0.0479 |
| 900 | 0.0813 | 0.0968 | 0.0717 | 0.1206 | 0.0718 |

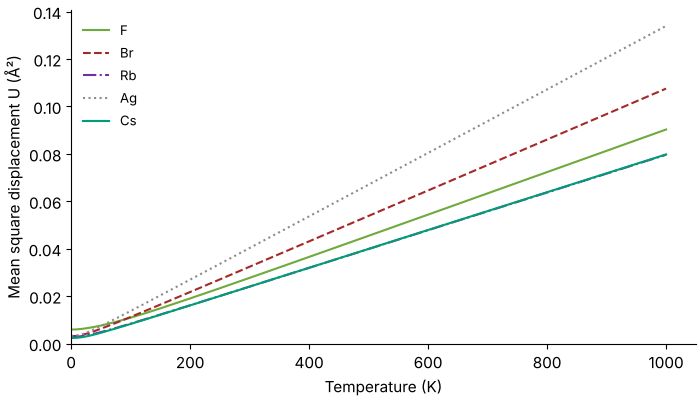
The harmonic mean square displacement along one direction in S191, averaged over directions and over each element's atoms. What remains at 0 K is zero-point motion.

#### The strongest X-ray line, worked through

For 1 1 −2, d = 3.0318 Å, so 2θ = 29.44° and sin θ/λ = 0.1649 per Å. Each element's sum is over its atoms in the calculated cell of 12, and holds their phases and thermal factors.

| Element | f (electrons) | Sum, real part | Imaginary part |
| --- | --- | --- | --- |
| F | 7.31 | −0.159 | −0.053 |
| Br | 29.37 | 0.040 | −1.674 |
| Rb | 30.99 | 0.754 | −1.695 |
| Ag | 40.27 | 0.095 | −1.623 |
| Cs | 46.28 | −0.741 | −1.532 |

Adding f times each sum gives |F| = 238.5 electrons. The line's strength is |F|² times the number of equivalent reflections, 4, times the Lorentz and polarisation factor (1 + cos²2θ)/(sin²θ·cos θ) = 28.2. Neutrons have the same form without the factor 1 + cos²2θ.

#### Lines

From 2θ = 3.1° to 70°, 117 distinct reflections reach 1% of the strongest for X-rays or for neutrons. Reflections that overlap are listed apart.

| h k l | d (Å) | 2θ (°) | Equivalents | X-ray F (electrons) | X-ray strength (strongest = 100) | Neutron F (fm) | Neutron strength (strongest = 100) |
| --- | --- | --- | --- | --- | --- | --- | --- |
| 0 0 1 | 10.4183 | 8.48 | 2 | 25.1 | 7.1 | 3.7 | 4.4 |
| 1 0 0 | 6.9355 | 12.75 | 2 | 30.1 | 4.5 | 8.2 | 10.0 |
| 1 0 −1 | 5.9709 | 14.82 | 2 | 53.6 | 10.5 | 7.0 | 5.3 |
| 1 0 1 | 5.5940 | 15.83 | 2 | 7.2 | 0.2 | 3.3 | 1.1 |
| 0 0 2 | 5.2091 | 17.01 | 2 | 22.0 | 1.3 | 6.3 | 3.3 |
| 1 0 2 | 4.0308 | 22.03 | 2 | 28.5 | 1.3 | 6.6 | 2.2 |
| 0 1 1 | 3.9446 | 22.52 | 4 | 42.7 | 5.6 | 7.3 | 5.2 |
| 1 1 0 | 3.6311 | 24.50 | 4 | 25.4 | 1.7 | 7.4 | 4.5 |
| 0 0 3 | 3.4728 | 25.63 | 2 | 82.9 | 8.1 | 12.6 | 6.0 |
| 1 1 −1 | 3.4689 | 25.66 | 4 | 27.2 | 1.7 | 4.7 | 1.6 |
| 2 0 0 | 3.4678 | 25.67 | 2 | 187.6 | 41.4 | 16.7 | 10.4 |
| 1 1 1 | 3.3901 | 26.27 | 4 | 126.5 | 35.9 | 15.0 | 16.0 |
| 2 0 −1 | 3.3622 | 26.49 | 2 | 80.2 | 7.1 | 6.8 | 1.6 |
| 0 1 2 | 3.2985 | 27.01 | 4 | 54.0 | 6.2 | 12.1 | 9.9 |
| 2 0 1 | 3.2228 | 27.66 | 2 | 99.3 | 9.9 | 22.4 | 16.2 |
| 1 0 −3 | 3.1969 | 27.89 | 2 | 144.2 | 20.5 | 26.4 | 22.3 |
| 1 1 −2 | 3.0318 | 29.44 | 4 | 238.5 | 100.0 | 41.6 | 100.0 |
| 1 0 3 | 3.0210 | 29.54 | 2 | 207.2 | 37.4 | 35.5 | 36.0 |
| 2 0 −2 | 2.9855 | 29.90 | 2 | 62.2 | 3.3 | 7.6 | 1.6 |
| 1 1 2 | 2.9285 | 30.50 | 4 | 141.4 | 32.6 | 25.7 | 35.8 |
| 2 0 2 | 2.7970 | 31.97 | 2 | 91.8 | 6.2 | 25.7 | 16.3 |
| 2 1 0 | 2.6898 | 33.28 | 4 | 38.0 | 2.0 | 6.4 | 1.9 |
| 2 1 −1 | 2.6396 | 33.93 | 4 | 63.6 | 5.2 | 22.2 | 21.8 |
| 0 0 4 | 2.6046 | 34.41 | 2 | 37.6 | 0.9 | 8.3 | 1.5 |
| 2 1 1 | 2.5706 | 34.87 | 4 | 140.4 | 24.0 | 40.0 | 67.2 |
| 1 1 −3 | 2.5574 | 35.06 | 4 | 77.1 | 7.2 | 12.3 | 6.3 |
| 2 0 −3 | 2.5453 | 35.23 | 2 | 34.7 | 0.7 | 15.5 | 5.0 |
| 1 0 −4 | 2.4970 | 35.94 | 2 | 85.6 | 4.2 | 12.5 | 3.1 |
| 1 1 3 | 2.4646 | 36.43 | 4 | 95.7 | 10.1 | 19.7 | 15.1 |
| 2 1 −2 | 2.4452 | 36.72 | 4 | 67.4 | 4.9 | 26.5 | 26.8 |
| 2 0 3 | 2.3716 | 37.91 | 2 | 77.7 | 3.1 | 24.6 | 10.9 |
| 2 1 2 | 2.3384 | 38.47 | 4 | 36.2 | 1.3 | 16.5 | 9.5 |
| 3 0 1 | 2.2240 | 40.53 | 2 | 54.4 | 1.3 | 10.7 | 1.8 |
| 0 1 4 | 2.2224 | 40.56 | 4 | 24.6 | 0.5 | 12.6 | 5.1 |
| 2 1 −3 | 2.1853 | 41.28 | 4 | 92.0 | 7.1 | 24.9 | 19.3 |
| 2 0 −4 | 2.1570 | 41.85 | 2 | 137.3 | 7.7 | 41.1 | 25.6 |
| 1 1 −4 | 2.1544 | 41.90 | 4 | 39.8 | 1.3 | 1.7 | 0.1 |
| 0 2 0 | 2.1309 | 42.38 | 2 | 256.2 | 26.0 | 65.0 | 62.4 |
| 0 0 5 | 2.0837 | 43.39 | 2 | 85.5 | 2.7 | 11.3 | 1.8 |
| 1 1 4 | 2.0803 | 43.47 | 4 | 52.4 | 2.1 | 0.9 | 0.0 |
| 2 1 3 | 2.0723 | 43.64 | 4 | 53.5 | 2.1 | 13.2 | 4.9 |
| 3 0 2 | 2.0599 | 43.92 | 2 | 78.5 | 2.2 | 16.4 | 3.7 |
| 1 2 0 | 2.0369 | 44.44 | 4 | 19.6 | 0.3 | 7.1 | 1.4 |
| 3 1 0 | 2.0321 | 44.55 | 4 | 69.7 | 3.4 | 16.7 | 7.5 |
| 3 1 −1 | 2.0182 | 44.88 | 4 | 79.9 | 4.4 | 14.4 | 5.6 |
| 2 0 4 | 2.0154 | 44.94 | 2 | 60.8 | 1.3 | 17.7 | 4.2 |
| 3 0 −3 | 1.9903 | 45.54 | 2 | 86.9 | 2.5 | 18.3 | 4.4 |
| 3 1 1 | 1.9717 | 45.99 | 4 | 96.5 | 6.1 | 11.4 | 3.3 |
| 1 0 5 | 1.9578 | 46.34 | 2 | 32.9 | 0.4 | 13.5 | 2.3 |
| 3 1 −2 | 1.9342 | 46.94 | 4 | 161.7 | 16.4 | 34.5 | 29.4 |
| 2 1 −4 | 1.9245 | 47.19 | 4 | 56.0 | 1.9 | 19.2 | 9.0 |
| 0 1 5 | 1.8719 | 48.60 | 4 | 197.5 | 22.7 | 55.0 | 70.7 |
| 3 0 3 | 1.8647 | 48.80 | 2 | 123.9 | 4.4 | 27.9 | 9.0 |
| 3 1 2 | 1.8546 | 49.08 | 4 | 95.2 | 5.2 | 24.0 | 13.2 |
| 2 0 −5 | 1.8444 | 49.37 | 2 | 95.5 | 2.6 | 15.8 | 2.9 |
| 2 1 4 | 1.8219 | 50.02 | 4 | 78.7 | 3.4 | 9.2 | 1.9 |
| 0 2 3 | 1.8163 | 50.19 | 4 | 60.1 | 2.0 | 11.5 | 2.9 |
| 2 2 0 | 1.8155 | 50.21 | 4 | 141.6 | 10.8 | 15.5 | 5.3 |
| 2 2 −1 | 1.7999 | 50.68 | 4 | 59.9 | 1.9 | 5.9 | 0.8 |
| 3 0 −4 | 1.7930 | 50.89 | 2 | 66.2 | 1.1 | 11.6 | 1.5 |
| 1 1 5 | 1.7791 | 51.31 | 4 | 11.6 | 0.1 | 10.8 | 2.5 |
| 2 2 1 | 1.7775 | 51.36 | 4 | 69.1 | 2.4 | 19.6 | 8.1 |
| 1 2 −3 | 1.7731 | 51.50 | 4 | 110.2 | 6.2 | 24.1 | 12.3 |
| 1 2 3 | 1.7413 | 52.51 | 4 | 154.2 | 11.6 | 32.1 | 21.1 |
| 4 0 0 | 1.7339 | 52.75 | 2 | 127.8 | 3.9 | 37.7 | 14.5 |
| 2 0 5 | 1.7329 | 52.79 | 2 | 92.2 | 2.0 | 23.5 | 5.6 |
| 4 0 −1 | 1.7302 | 52.87 | 2 | 113.4 | 3.1 | 31.1 | 9.8 |
| 3 1 3 | 1.7083 | 53.60 | 4 | 66.6 | 2.1 | 12.3 | 3.0 |
| 2 2 2 | 1.6950 | 54.06 | 4 | 65.0 | 1.9 | 22.6 | 10.0 |
| 2 1 −5 | 1.6927 | 54.14 | 4 | 116.7 | 6.2 | 11.3 | 2.5 |
| 4 0 −2 | 1.6811 | 54.54 | 2 | 52.1 | 0.6 | 16.3 | 2.6 |
| 3 0 4 | 1.6714 | 54.89 | 2 | 35.2 | 0.3 | 11.9 | 1.3 |
| 1 0 6 | 1.6571 | 55.40 | 2 | 91.3 | 1.8 | 17.7 | 2.9 |
| 3 1 −4 | 1.6527 | 55.56 | 4 | 78.4 | 2.6 | 12.9 | 3.1 |
| 2 2 −3 | 1.6339 | 56.26 | 4 | 24.8 | 0.3 | 13.4 | 3.3 |
| 1 2 −4 | 1.6209 | 56.75 | 4 | 61.7 | 1.6 | 10.6 | 2.0 |
| 2 1 5 | 1.6052 | 57.35 | 4 | 94.5 | 3.6 | 10.7 | 2.0 |
| 3 0 −5 | 1.6051 | 57.36 | 2 | 65.2 | 0.8 | 18.0 | 2.9 |
| 2 0 −6 | 1.5984 | 57.62 | 2 | 66.9 | 0.9 | 24.8 | 5.4 |
| 4 0 −3 | 1.5970 | 57.68 | 2 | 89.4 | 1.6 | 27.8 | 6.8 |
| 1 1 −6 | 1.5895 | 57.97 | 4 | 54.1 | 1.1 | 11.7 | 2.4 |
| 2 2 3 | 1.5851 | 58.15 | 4 | 57.7 | 1.3 | 21.9 | 8.3 |
| 4 1 1 | 1.5719 | 58.69 | 4 | 57.7 | 1.3 | 9.6 | 1.6 |
| 4 1 −2 | 1.5638 | 59.02 | 4 | 25.9 | 0.3 | 11.7 | 2.3 |
| 1 1 6 | 1.5444 | 59.84 | 4 | 48.2 | 0.8 | 8.4 | 1.2 |
| 3 2 1 | 1.5386 | 60.08 | 4 | 39.5 | 0.6 | 9.3 | 1.4 |
| 2 2 −4 | 1.5159 | 61.08 | 4 | 103.3 | 3.7 | 36.5 | 21.6 |
| 2 0 6 | 1.5105 | 61.32 | 2 | 69.3 | 0.8 | 27.0 | 5.9 |
| 4 1 2 | 1.5073 | 61.47 | 4 | 34.0 | 0.4 | 14.7 | 3.5 |
| 3 0 5 | 1.4961 | 61.98 | 2 | 46.9 | 0.4 | 14.9 | 1.8 |
| 4 0 −4 | 1.4927 | 62.13 | 2 | 79.9 | 1.1 | 11.2 | 1.0 |
| 0 2 5 | 1.4898 | 62.27 | 4 | 67.3 | 1.5 | 10.3 | 1.7 |
| 0 0 7 | 1.4883 | 62.34 | 2 | 47.3 | 0.4 | 15.2 | 1.8 |
| 3 2 2 | 1.4810 | 62.68 | 4 | 62.3 | 1.3 | 14.9 | 3.4 |
| 1 0 −7 | 1.4767 | 62.88 | 2 | 121.8 | 2.4 | 30.9 | 7.4 |
| 2 2 4 | 1.4642 | 63.48 | 4 | 45.1 | 0.6 | 15.8 | 3.8 |
| 3 2 −3 | 1.4545 | 63.95 | 4 | 71.5 | 1.6 | 17.1 | 4.4 |
| 1 2 5 | 1.4417 | 64.59 | 4 | 24.5 | 0.2 | 12.0 | 2.2 |
| 3 0 −6 | 1.4380 | 64.78 | 2 | 67.1 | 0.7 | 11.7 | 1.0 |
| 1 0 7 | 1.4346 | 64.95 | 2 | 59.9 | 0.5 | 13.8 | 1.4 |
| 2 1 6 | 1.4237 | 65.51 | 4 | 56.3 | 0.9 | 14.4 | 3.0 |
| 4 1 3 | 1.4227 | 65.56 | 4 | 67.1 | 1.3 | 21.7 | 6.9 |
| 0 1 7 | 1.4051 | 66.49 | 4 | 25.6 | 0.2 | 13.0 | 2.4 |
| 2 0 −7 | 1.4041 | 66.54 | 2 | 23.5 | 0.1 | 19.3 | 2.7 |
| 3 2 3 | 1.4033 | 66.59 | 4 | 97.6 | 2.7 | 24.8 | 8.8 |
| 1 1 −7 | 1.3953 | 67.02 | 4 | 53.5 | 0.8 | 12.9 | 2.4 |
| 2 2 −5 | 1.3946 | 67.06 | 4 | 72.6 | 1.5 | 13.7 | 2.6 |
| 5 0 −1 | 1.3878 | 67.43 | 2 | 26.0 | 0.1 | 18.5 | 2.4 |
| 1 3 1 | 1.3769 | 68.03 | 4 | 69.3 | 1.3 | 10.9 | 1.7 |
| 3 2 −4 | 1.3719 | 68.32 | 4 | 52.4 | 0.7 | 10.7 | 1.6 |
| 0 3 2 | 1.3706 | 68.39 | 4 | 30.8 | 0.3 | 10.0 | 1.4 |
| 5 0 1 | 1.3624 | 68.86 | 2 | 53.1 | 0.4 | 12.7 | 1.1 |
| 1 1 7 | 1.3596 | 69.02 | 4 | 58.4 | 0.9 | 11.3 | 1.7 |
| 1 3 −2 | 1.3493 | 69.62 | 4 | 139.2 | 5.1 | 33.6 | 15.2 |
| 4 2 0 | 1.3449 | 69.88 | 4 | 101.5 | 2.7 | 33.9 | 15.4 |
| 2 2 5 | 1.3444 | 69.91 | 4 | 73.6 | 1.4 | 21.1 | 6.0 |
| 4 2 −1 | 1.3432 | 69.99 | 4 | 87.9 | 2.0 | 27.5 | 10.1 |

### Limits

As a test, six supercells were drawn from the harmonic phonons' own distribution of displacements, with zero-point motion. This is the rms force that the harmonic constants miss in them, as a share of the whole, at the first of 100, 300 and 600 K where it passes 40%. A large share need not shift an element's mean frequency much.

| T (K) | All atoms of S191 | F | Br | Rb | Ag | Cs |
| --- | --- | --- | --- | --- | --- | --- |
| 300 | 42% | 44% | 39% | 40% | 46% | 39% |

Texture, absorption, anomalous scattering and diffuse scattering are left out. With the force constants interpolated between the supercell's own wave vectors, S191 has imaginary modes down to 0.10i THz, which are left out of any sum that meets them. At q = (−1/23, 2/23, 4/23) in the conventional cell's reciprocal axes, interpolation gives 0.10i THz, and a supercell that holds that wave vector gives 0.33 THz. So that mode is an artefact of the interpolation. In S191 42% of the rms force at 300 K isn't harmonic, so its values at that temperature and above are rough. No separate long-range electric term is added to the phonons, so the splitting of longitudinal from transverse optical modes is missing at Γ and rough near it.

## Local structure and the atoms' vibrations of polymorph S191

The phonons here are calculated in the learned interatomic potential that was used for the structure search.

Total scattering and X-ray absorption fine structure see distances between atoms, blurred by vibration. Neighbours tend to move together, so the blur is less than their separate motions would give. For two atoms joined by the unit vector d, the mean square relative displacement is σ² = d·U₁·d + d·U₂·d − 2⟨(d·u₁)(d·u₂)⟩, where U is an atom's own mean square displacement and the last term is summed over all the phonons with their phases.

### Polymorph S191

The phonons are the learned potential's, from a supercell of 216 atoms and a mesh of 18×10×8 wave vectors. Distances are those of its static structure, with no thermal expansion.

#### Near contacts

Each row is a set of contacts that symmetry makes equal, in the first shell of its two elements. Two elements are listed if their shortest distance is within 1.25 times the larger of their nearest-neighbour distances. A shell ends at the widest gap in their distances that begins within 1.35 times the shortest. σ² is in Å². The last column is the share of the two atoms' separate motion at 300 K that their moving together removes.

| Pair | Length (Å) | In the primitive cell | σ² at 20 K | σ² at 100 K | σ² at 200 K | σ² at 300 K | σ² at 450 K | σ² at 600 K | Correlation |
| --- | --- | --- | --- | --- | --- | --- | --- | --- | --- |
| Rb–F | 2.653 | 1 | 0.0057 | 0.0068 | 0.0101 | 0.0142 | 0.0206 | 0.0271 | 74% |
| Rb–F | 2.788 | 2 | 0.0071 | 0.0100 | 0.0166 | 0.0239 | 0.0352 | 0.0466 | 50% |
| Rb–F | 2.804 | 1 | 0.0060 | 0.0094 | 0.0157 | 0.0225 | 0.0331 | 0.0438 | 50% |
| Rb–F | 2.839 | 2 | 0.0076 | 0.0107 | 0.0179 | 0.0257 | 0.0379 | 0.0502 | 48% |
| Rb–F | 2.870 | 2 | 0.0078 | 0.0111 | 0.0187 | 0.0269 | 0.0397 | 0.0526 | 49% |
| Rb–F | 2.905 | 2 | 0.0086 | 0.0134 | 0.0233 | 0.0339 | 0.0501 | 0.0664 | 38% |
| Ag–F | 2.268 | 1 | 0.0040 | 0.0046 | 0.0064 | 0.0087 | 0.0123 | 0.0161 | 83% |
| Ag–F | 2.290 | 1 | 0.0043 | 0.0052 | 0.0075 | 0.0103 | 0.0148 | 0.0194 | 81% |
| Ag–F | 2.385 | 1 | 0.0056 | 0.0078 | 0.0125 | 0.0177 | 0.0259 | 0.0342 | 73% |
| Cs–F | 2.875 | 2 | 0.0061 | 0.0080 | 0.0128 | 0.0183 | 0.0267 | 0.0353 | 60% |
| Cs–F | 3.001 | 1 | 0.0059 | 0.0098 | 0.0166 | 0.0239 | 0.0352 | 0.0466 | 48% |
| Cs–F | 3.006 | 2 | 0.0076 | 0.0119 | 0.0204 | 0.0296 | 0.0438 | 0.0581 | 45% |
| Cs–F | 3.015 | 2 | 0.0075 | 0.0109 | 0.0184 | 0.0267 | 0.0394 | 0.0522 | 49% |
| Cs–F | 3.036 | 2 | 0.0078 | 0.0122 | 0.0212 | 0.0307 | 0.0455 | 0.0603 | 43% |
| Cs–F | 3.075 | 1 | 0.0072 | 0.0129 | 0.0226 | 0.0329 | 0.0487 | 0.0646 | 36% |
| Ag–Br | 2.615 | 2 | 0.0025 | 0.0035 | 0.0059 | 0.0084 | 0.0124 | 0.0164 | 87% |
| Ag–Br | 2.627 | 2 | 0.0027 | 0.0037 | 0.0063 | 0.0091 | 0.0134 | 0.0177 | 85% |
| Ag–Br | 2.792 | 1 | 0.0042 | 0.0086 | 0.0159 | 0.0235 | 0.0350 | 0.0465 | 77% |
| Cs–Br | 3.592 | 2 | 0.0042 | 0.0089 | 0.0167 | 0.0247 | 0.0368 | 0.0490 | 54% |
| Cs–Br | 3.696 | 1 | 0.0052 | 0.0130 | 0.0248 | 0.0369 | 0.0551 | 0.0734 | 42% |
| Cs–Br | 3.870 | 1 | 0.0059 | 0.0160 | 0.0308 | 0.0459 | 0.0686 | 0.0913 | 17% |
| Cs–Br | 4.375 | 1 | 0.0087 | 0.0291 | 0.0570 | 0.0852 | 0.1276 | 0.1701 | −8% |

Where a shell is narrow, a measurement sees its thermal σ² and the static variance of its lengths added together. By kind, and split at any gap of over 0.2 Å, these are:

| Pair | Contacts in the primitive cell | Mean length (Å) | Static variance (Å²) | Thermal σ² at 20 K (Å²) | At 300 K | Range of lengths (Å) | Range of σ² at 300 K |
| --- | --- | --- | --- | --- | --- | --- | --- |
| Rb–F | 10 | 2.826 | 0.0050 | 0.0074 | 0.0258 | 2.653 to 2.905 | 0.0142 to 0.0339 |
| Ag–F | 3 | 2.314 | 0.0026 | 0.0046 | 0.0122 | 2.268 to 2.385 | 0.0087 to 0.0177 |
| Cs–F | 10 | 2.994 | 0.0040 | 0.0071 | 0.0267 | 2.875 to 3.075 | 0.0183 to 0.0329 |
| Ag–Br | 5 | 2.655 | 0.0047 | 0.0029 | 0.0117 | 2.615 to 2.792 | 0.0084 to 0.0235 |
| Cs–Br from 3.59 Å | 4 | 3.688 | 0.0129 | 0.0049 | 0.0330 | 3.592 to 3.870 | 0.0247 to 0.0459 |
| Cs–Br from 4.38 Å | 1 | 4.375 | 0.0000 | 0.0087 | 0.0852 | 4.375 to 4.375 | 0.0852 to 0.0852 |

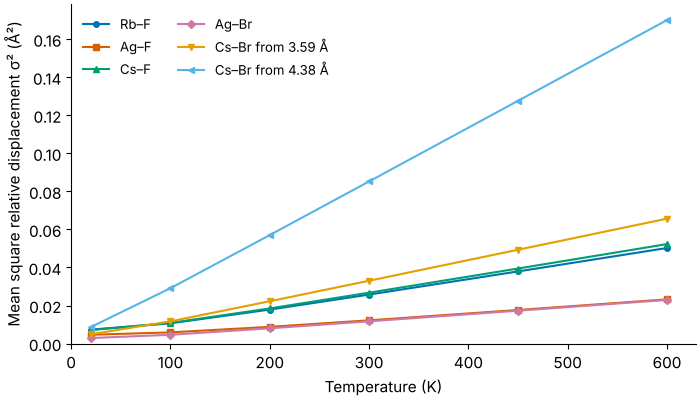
The mean σ² of each kind of near contact in S191. A stiff bond has a small value that rises slowly.

#### Pair distribution

Every pair within 13.5 Å adds a Gaussian of variance σ² at its distance. With ρᵢⱼ(r) the pairs of two elements per Å and per atom, each counted from both of its atoms, ρ the atoms per Å³ and w an element's weight, G(r) = Σ wᵢ·wⱼ·ρᵢⱼ(r)/(⟨w⟩²·r) − 4πr·ρ. Here ρ = 1/25.018. For X-rays w is taken as the atomic number, and for neutrons it is the natural element's scattering length in pymatgen's table. At 300 K, in 1/Å²:

| r (Å) | X-rays | neutrons |
| --- | --- | --- |
| 1.20 | −0.60 | −0.60 |
| 1.30 | −0.65 | −0.65 |
| 1.40 | −0.70 | −0.70 |
| 1.50 | −0.75 | −0.75 |
| 1.60 | −0.80 | −0.80 |
| 1.70 | −0.85 | −0.85 |
| 1.80 | −0.90 | −0.90 |
| 1.90 | −0.95 | −0.95 |
| 2.00 | −1.00 | −0.99 |
| 2.10 | −0.99 | −0.92 |
| 2.20 | −0.88 | −0.62 |
| 2.30 | −0.83 | −0.46 |
| 2.40 | −0.86 | −0.62 |
| 2.50 | −0.25 | −0.22 |
| 2.60 | 0.82 | 0.80 |
| 2.70 | 0.58 | 1.10 |
| 2.80 | −0.08 | 1.03 |
| 2.90 | −0.30 | 0.94 |
| 3.00 | −0.53 | 0.51 |
| 3.10 | −0.80 | −0.06 |
| 3.20 | −0.90 | −0.45 |
| 3.30 | −0.70 | −0.55 |
| 3.40 | −0.30 | −0.43 |
| 3.50 | 0.13 | −0.24 |
| 3.60 | 0.48 | −0.03 |
| 3.70 | 0.76 | 0.18 |
| 3.80 | 1.09 | 0.44 |
| 3.90 | 1.65 | 0.81 |
| 4.00 | 2.41 | 1.27 |
| 4.10 | 3.03 | 1.62 |
| 4.20 | 2.98 | 1.58 |
| 4.30 | 2.10 | 1.05 |
| 4.40 | 0.82 | 0.26 |
| 4.50 | −0.27 | −0.42 |
| 4.60 | −0.95 | −0.82 |
| 4.70 | −1.28 | −0.97 |
| 4.80 | −1.42 | −0.98 |
| 4.90 | −1.47 | −0.91 |
| 5.00 | −1.47 | −0.85 |
| 5.10 | −1.46 | −0.83 |
| 5.20 | −1.43 | −0.84 |
| 5.30 | −1.33 | −0.78 |
| 5.40 | −1.11 | −0.55 |
| 5.50 | −0.75 | −0.19 |
| 5.60 | −0.34 | 0.14 |
| 5.70 | 0.03 | 0.31 |
| 5.80 | 0.27 | 0.32 |
| 5.90 | 0.34 | 0.25 |
| 6.00 | 0.21 | 0.16 |
| 6.10 | −0.02 | 0.10 |
| 6.20 | −0.21 | 0.09 |
| 6.30 | −0.25 | 0.15 |
| 6.40 | −0.13 | 0.25 |
| 6.50 | 0.08 | 0.33 |
| 6.60 | 0.33 | 0.35 |
| 6.70 | 0.62 | 0.33 |
| 6.80 | 0.94 | 0.34 |
| 6.90 | 1.22 | 0.39 |
| 7.00 | 1.33 | 0.41 |
| 7.10 | 1.21 | 0.34 |
| 7.20 | 0.86 | 0.16 |
| 7.30 | 0.39 | −0.08 |
| 7.40 | −0.06 | −0.30 |
| 7.50 | −0.35 | −0.38 |
| 7.60 | −0.41 | −0.31 |
| 7.70 | −0.32 | −0.14 |
| 7.80 | −0.15 | 0.07 |
| 7.90 | 0.02 | 0.23 |
| 8.00 | 0.14 | 0.34 |

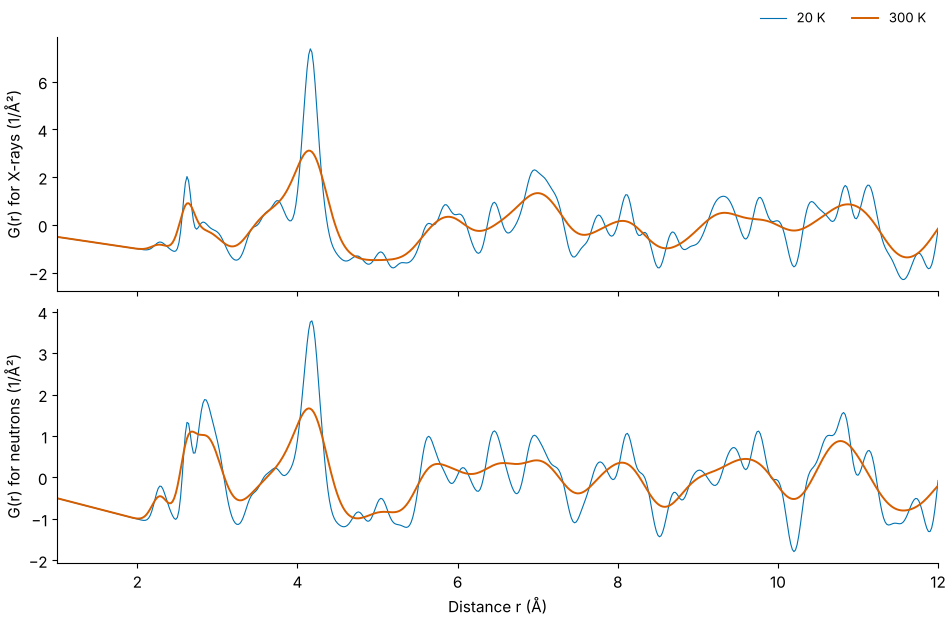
The reduced pair distribution function of S191 at 20 and 300 K, weighted for X-rays and for neutrons. The peaks' widths come from harmonic vibration alone, with no instrument's blur.

#### Kinetic energies and isotopes

An atom's kinetic energy K is half of its share of every mode's energy, and its mean force constant is its mass times its mean square angular frequency. K exceeds the classical 3kT/2 by an amount that, when hot, goes as the force constant over the mass, so among one element's sites the stiffest draws the heavy isotopes most. Modes too soft to count elsewhere are given their classical energy here. For a nominal isotope one unit heavier than the element's mean mass m, whether or not it has one, ln β = (K/kT − 3/2)/(m + 1), to first order in the mass. For the first site below at 300 K that is (41.264/25.852 − 1.5)/(19.00 + 1) = 4.81×10⁻³. Between two phases at equilibrium the difference of their 1000 ln β is the vibrational part of the fractionation, per thousand. In the heaviest elements the nucleus's size matters more.

| Element | Atoms | Nearest neighbour (Å) | K at 20 K (meV) | K at 300 K | K at 600 K | Force constant (N/m) | 1000 ln β at 300 K | At 600 K |
| --- | --- | --- | --- | --- | --- | --- | --- | --- |
| F | 1 | 2.653 | 16.610 | 41.264 | 78.813 | 38 | 4.81 | 1.22 |
| F | 1 | 2.385 | 16.097 | 41.139 | 78.750 | 36 | 4.57 | 1.15 |
| F | 1 | 2.290 | 16.988 | 41.524 | 78.950 | 42 | 5.31 | 1.35 |
| F | 1 | 2.268 | 17.545 | 41.743 | 79.064 | 46 | 5.74 | 1.46 |
| Br | 1 | 2.615 | 9.583 | 39.733 | 78.036 | 61 | 0.46 | 0.11 |
| Br | 1 | 2.627 | 9.720 | 39.734 | 78.037 | 61 | 0.46 | 0.11 |
| Rb | 1 | 2.788 | 7.555 | 39.312 | 77.824 | 36 | 0.24 | 0.06 |
| Rb | 1 | 2.653 | 8.327 | 39.461 | 77.899 | 47 | 0.31 | 0.08 |
| Ag | 1 | 2.290 | 7.373 | 39.431 | 77.886 | 57 | 0.23 | 0.06 |
| Ag | 1 | 2.268 | 7.322 | 39.429 | 77.884 | 56 | 0.23 | 0.06 |
| Cs | 1 | 3.006 | 5.922 | 39.095 | 77.715 | 33 | 0.09 | 0.02 |
| Cs | 1 | 2.875 | 6.459 | 39.177 | 77.756 | 42 | 0.12 | 0.03 |

### Limits

As a test, six supercells were drawn from the harmonic phonons' own distribution of displacements, with zero-point motion. This is the rms force that the harmonic constants miss in them, as a share of the whole, at the first of 100, 300 and 600 K where it passes 40%. A large share need not shift an element's mean frequency much.

| T (K) | All atoms of S191 | F | Br | Rb | Ag | Cs |
| --- | --- | --- | --- | --- | --- | --- |
| 300 | 42% | 44% | 39% | 40% | 46% | 39% |

The motion is harmonic, so the peaks are symmetric. These values have no error bar of their own. With the force constants interpolated between the supercell's own wave vectors, S191 has imaginary modes down to 0.10i THz, which are left out of any sum that meets them. At q = (−1/23, 2/23, 4/23) in the conventional cell's reciprocal axes, interpolation gives 0.10i THz, and a supercell that holds that wave vector gives 0.33 THz. So that mode is an artefact of the interpolation. In S191 42% of the rms force at 300 K isn't harmonic, so its values at that temperature and above are rough. No separate long-range electric term is added to the phonons, so the splitting of longitudinal from transverse optical modes is missing at Γ and rough near it.
